# Simulated properties of VBSO3, polymorph S12

The nominal charges in VBSO3 are V +5, B +3, S -2 and O -2. A structure search gave the polymorphs and their orderings their names. Our DFT code, like VASP, is a plane-wave DFT code. r²SCAN+EpsX is a hybrid whose share of exact exchange is set by the crystal's calculated ε∞. These logs supplement a report on the compound, whose other calculations supply the inputs that aren't derived here.

## Magnetism of VBSO3, polymorph S12

These runs are our DFT code's, and start from VASP's structure. Unless another functional is named they are based on r²SCAN, with a Hubbard U where the polymorph has one.

These runs look for the magnetic ground state. They fix a Hubbard U, try several fillings of the open shells, and go on to compare spin orders where there are any to compare.

Starting structure, polymorph S12, from a relaxation in r²SCAN+rVV10 that was later run again
atoms  volume (Å³ an atom)
48     12.152

The state that goes on, after relaxation of the cell and atoms in r²SCAN+D4, polymorph S12
state    atoms  volume (Å³ an atom)  space group  E (eV)        gap (eV)  moments (μB)
start 1  48     12.28                P-1          -45522.18919  0.233     O |m| 0.00 to 0.20 S -0.13,-0.20,-0.13,-0.01,+0.00,-0.01,+0.00,-0.20 V +1.11,+0.91,+1.12,+1.06,+1.12,+1.06,+1.11,+0.90

The primitive cell to which the supercells and wavevectors below refer, and its spins, polymorph S12
a =   7.1550  -0.0990   0.0116  (Å; length 7.156)
b =  -2.2495   8.3100  -0.0043  (Å; length 8.609)
c =  -0.5728  -1.3043   9.9504  (Å; length 10.052)
element  fractional position   moment (μB)
V        0.3731 0.6854 0.0418  +1.11
V        0.8975 0.3480 0.6584  +0.91
V        0.7863 0.3256 0.9595  +1.12
V        0.2502 0.6379 0.3454  +1.06
V        0.8703 0.6735 0.5430  +1.12
V        0.4064 0.3613 0.1571  +1.06
V        0.2832 0.3138 0.4608  +1.11
V        0.7588 0.6510 0.8442  +0.91

Collinear spin orders in r²SCAN, polymorph S12: the lowest 14 of 33, each against parallel spins in its own supercell (rows of the matrix on the primitive cell)
supercell    spins                             above parallel (meV a primitive cell)  gap (eV)
100/010/001  ududdudu                          -141.663                               0.41
100/020/001  uuuuuuuudddddddd                  -128.433                               0.38
100/010/001  udduuddu                          -94.494                                0.42
101/011/002  duududduudduduud                  -76.071                                0.42
101/010/002  dddduuuuuuuudddd                  -54.466                                0.40
100/010/001  uudddduu                          -18.187                                0.10
101/010/002  dudududuudududud                  8.520                                  0.13
101/011/002  ududududdududuuu                  21.649                                 0.31
100/020/001  uudddduudduduudd                  39.817                                 0.19
101/011/002  dddduuuuuuuudddu                  202.631                                0.00
101/011/002  dduddduuuuduuudd (sizes changed)  297.692                                0.05
101/011/002  duuuudduudddddud (sizes changed)  365.394                                0.28
100/010/001  uuuddudd (sizes changed)          393.578                                0.30
101/010/002  uuuduuuddddudddu (sizes changed)  429.459                                0.23
sizes changed or none kept: the order's moments changed size by over a third, or vanished. It is ranked, but left out of any Heisenberg fit
in some unmarked rows a spin has nearly vanished, in that run or in its supercell's parallel start, so their energies don't compare spin orders alone

The order that is called the lowest from here on, polymorph S12
ududdudu in 100/010/001

Heisenberg fit, E = −Σ J s·s′ over pairs of unit spins within 7.0 Å, polymorph S12: 10 orders, rms energy 98.875 meV, rms miss of an order that is left out 98.878 meV
pair  distance (Å)  pairs a cell  J (meV)         error (meV)
V–V   3.18–3.35     9             not determined
V–V   3.44–3.54     5             not determined
V–V   4.45–4.65     6             not determined
V–V   4.68–4.87     4             not determined
V–V   4.97–5.05     4             not determined
V–V   5.38–5.53     2             not determined
V–V   5.67–5.74     6             not determined
V–V   5.97–6.09     10            not determined
V–V   6.20–6.37     11            not determined
V–V   6.48–6.64     7             not determined
V–V   6.68–6.81     2             not determined
V–V   6.88–6.97     12            not determined
a spin had nearly vanished in some of the runs that this fit was given, which can distort the couplings

Our DFT code, HSE06, polymorph S12, the lowest order, run in supercell 100/020/001
Crystal: 96 atoms, lattice volume = 1178.924 Å³
Magnetization: 0.0000 μB (320.0000 up, 320.0000 down)
Absolute magnetization: 32.6168 μB (∫|ρ↑−ρ↓|, with the PAW one-centre terms)
E sigma→0 (E₀):  -90811.123186 eV

Our DFT code, HSE06, polymorph S12, a rival (uuuuuuuudddddddd in 100/020/001), run in supercell 100/020/001
Crystal: 96 atoms, lattice volume = 1178.924 Å³
Magnetization: 0.0000 μB (320.0000 up, 320.0000 down)
Absolute magnetization: 32.6188 μB (∫|ρ↑−ρ↓|, with the PAW one-centre terms)
E sigma→0 (E₀):  -90811.144078 eV

That rival above the lowest order, polymorph S12. It is the closest among the orders that fit one supercell with the lowest, kept their moments before the hybrid and differ from it in the fitted pairs' alignments. The hybrid's difference is rounded to a hundredth of a meV
functional  meV a primitive cell
r²SCAN      13.230
HSE06       -10.450

No Monte Carlo for polymorph S12, as the fit doesn't determine the couplings: it misses an order that is left out by over two fifths of the rms energy
range of the orders' energies, a spin, over k_B (K): 499
a spin had nearly vanished in some of the runs, so this range can include the cost of losing it, and not only that of turning spins

The lowest order after its own relaxation in r²SCAN+D4, polymorph S12
state         atoms  volume (Å³ an atom)  space group  E (eV)        gap (eV)  moments (μB)
lowest order  48     12.339               P1           -45522.90652  0.424     O |m| 0.00 to 0.19 V +1.17,-0.92,+1.17,-1.01,-1.19,+1.01,-1.21,+0.98



Our DFT code, the lowest of the runs with spin–orbit coupling, polymorph S12. Fully relativistic potentials give this energy a zero of its own
Magnetization: |M| = 0.0004 μB,  M = (-0.0004, -0.0001, +0.0002) μB
E sigma→0 (E₀):  -45508.951902 eV

Our DFT code, high-frequency dielectric tensor by linear response in HSE06, polymorph S12, and the hybrid's share of exact exchange
  6.139   -0.212   -1.576
 -0.212    4.683   -0.222
 -1.576   -0.222    5.925
3 / trace = 3 / 16.748 = 0.179
Our DFT code warned that the k-mesh looks too coarse for this response.

On the structure relaxed in r2SCAN+EpsX+D4, polymorph S12 (48 atoms, P1, 12.29 Å³ an atom). The gaps are between the points of a coarse k-mesh, and so are upper limits
method and order                E (eV)        gap (eV)  net moment (μB)  moments (μB)
r2SCAN+EpsX+D4, lowest order    -45506.30071  2.45      0.0              O |m| 0.00 to 0.16 V +1.41,-0.77,+1.43,-0.81,-1.43,+0.79,-1.39,+0.79
r2SCAN+EpsX+D4, parallel spins  -45506.26405  2.399     12.0             O |m| 0.00 to 0.16 V +1.42,+0.77,+1.43,+0.81,+1.43,+0.79,+1.39,+0.79
HSE06+D4, lowest order          -45415.4555   2.145     0.0              O |m| 0.00 to 0.14 V +1.40,-0.75,+1.42,-0.79,-1.42,+0.77,-1.38,+0.77

The lowest order's own cell after that relaxation, and its moments over 0.3 μB, polymorph S12
a =   7.1552   0.0541   0.0007  (Å; length 7.155)
b =  -2.0717   8.2643   0.0004  (Å; length 8.520)
c =  -0.6177  -1.3144   9.9572  (Å; length 10.063)
element  fractional position   moment (μB)
V        0.3537 0.6882 0.0465  +1.41
V        0.9115 0.3547 0.6505  -0.77
V        0.8097 0.3238 0.9542  +1.43
V        0.2402 0.6409 0.3481  -0.81
V        0.8537 0.6815 0.5496  -1.43
V        0.4219 0.3686 0.1515  +0.79
V        0.2994 0.3218 0.4513  -1.39
V        0.7390 0.6381 0.8480  +0.79

### Limits

An order is the lowest only among the collinear ones that were tried, and on the one state of the open shells that they started from. Any temperature is for classical spins with fitted couplings. For an open f shell that isn't half filled, those leave out the shell's large anisotropy, and the temperature is no prediction.

## Charges and bonding of VBSO3 in polymorph S12

It is one ordered structure, in space group P-1.

Bader's analysis divides space at the surfaces across which the electron density has no gradient, so that each nucleus has a basin. The basins were found in the density of all electrons, rebuilt from the projector-augmented waves, with the weights of Yu and Trinkle in critic2. The smooth valence density was then added up in them, since a grid can't resolve the cusps at the nuclei.

The cell has 48 atoms, and these vectors in Å, which fix the axes x, y and z and all fractional coordinates: a₁ = (7.1502, -0.0117, 0.0004); a₂ = (-2.1117, 8.2934, 0.0130); a₃ = (-0.4892, -1.4419, 9.9453). The density is that of r²SCAN+rVV10 in VASP at 600 eV, on a 3×2×2 mesh of k-points, and is tabulated on a grid of 108×128×144 points. A Hubbard U − J of 1.9 eV on the d shell of V is added, as calculated in VASP for this composition, chosen within the range tried to match HSE06's moment, and the structure is kept as it was relaxed, without a U and with the relaxation's own spins. The spins are in the lowest collinear order that was found for a cell of 48 atoms, with opposed sublattices.

```
       N       E                     dE             d eps       ncg     rms          rms(c)
DAV:   1     0.749203154856E+04    0.74920E+04   -0.14946E+05  7312   0.196E+03
DAV:   2     0.118113842490E+04   -0.63109E+04   -0.60325E+04 10536   0.118E+03
DAV:   3    -0.331159041707E+03   -0.15123E+04   -0.14056E+04 12808   0.688E+02
DAV:   4    -0.642523157462E+03   -0.31136E+03   -0.29792E+03 12968   0.388E+02
DAV:   5    -0.685547880232E+03   -0.43025E+02   -0.41784E+02 12760   0.134E+02
DAV:   6    -0.692667687529E+03   -0.71198E+01   -0.68242E+01 12600   0.331E+01    0.699E+01
DAV:   7    -0.535977748949E+03    0.15669E+03   -0.32180E+01 11672   0.415E+01    0.594E+01
DAV:   8    -0.476710280412E+03    0.59267E+02   -0.19186E+02 12496   0.101E+02    0.365E+01
DAV:   9    -0.480404927939E+03   -0.36946E+01   -0.53126E+01 12424   0.817E+01    0.325E+01
DAV:  10    -0.478922120347E+03    0.14828E+01   -0.61921E+00 12856   0.130E+01    0.301E+01
DAV:  11    -0.475616683496E+03    0.33054E+01   -0.14920E+01 12800   0.257E+01    0.230E+01
DAV:  12    -0.477197223278E+03   -0.15805E+01   -0.97475E+00 12824   0.238E+01    0.209E+01
DAV:  13    -0.477942351204E+03   -0.74513E+00   -0.17005E+00 12752   0.127E+01    0.174E+01
DAV:  14    -0.477538539227E+03    0.40381E+00   -0.30809E+00 12680   0.148E+01    0.132E+01
DAV:  15    -0.477590500776E+03   -0.51962E-01   -0.84590E-01 12088   0.138E+01    0.953E+00
DAV:  16    -0.478037145322E+03   -0.44664E+00   -0.48133E-01 12592   0.845E+00    0.600E+00
DAV:  17    -0.478212549505E+03   -0.17540E+00   -0.93263E-01 12608   0.927E+00    0.372E+00
DAV:  18    -0.478074813615E+03    0.13774E+00   -0.25515E-01 12544   0.462E+00    0.249E+00
DAV:  19    -0.478045023140E+03    0.29790E-01   -0.13226E-01 12560   0.201E+00    0.215E+00
DAV:  20    -0.478026820706E+03    0.18202E-01   -0.32068E-02 12784   0.183E+00    0.156E+00
DAV:  21    -0.478013047197E+03    0.13774E-01   -0.74824E-02 12632   0.243E+00    0.919E-01
DAV:  22    -0.478016887902E+03   -0.38407E-02   -0.27682E-02 12656   0.131E+00    0.814E-01
DAV:  23    -0.478022874402E+03   -0.59865E-02   -0.90631E-03 12552   0.796E-01    0.674E-01
DAV:  24    -0.478028952283E+03   -0.60779E-02   -0.70405E-03 12568   0.600E-01    0.623E-01
DAV:  25    -0.478033031352E+03   -0.40791E-02   -0.18866E-03 12624   0.456E-01    0.585E-01
DAV:  26    -0.478040136052E+03   -0.71047E-02   -0.38833E-03 12416   0.625E-01    0.551E-01
DAV:  27    -0.478043718817E+03   -0.35828E-02   -0.19472E-03 12568   0.366E-01    0.535E-01
DAV:  28    -0.478052644981E+03   -0.89262E-02   -0.55762E-03 12448   0.859E-01    0.498E-01
DAV:  29    -0.478059899072E+03   -0.72541E-02   -0.67333E-03 12584   0.774E-01    0.486E-01
DAV:  30    -0.478064506823E+03   -0.46078E-02   -0.31102E-03 12664   0.622E-01    0.456E-01
DAV:  31    -0.478073129287E+03   -0.86225E-02   -0.87331E-03 12224   0.107E+00    0.439E-01
DAV:  32    -0.478076322353E+03   -0.31931E-02   -0.40803E-03 12816   0.474E-01    0.406E-01
DAV:  33    -0.478082869945E+03   -0.65476E-02   -0.89323E-03 12216   0.111E+00    0.395E-01
DAV:  34    -0.478086158938E+03   -0.32890E-02   -0.56390E-03 12624   0.607E-01    0.320E-01
DAV:  35    -0.478088462547E+03   -0.23036E-02   -0.21482E-03 12544   0.480E-01    0.305E-01
DAV:  36    -0.478089529094E+03   -0.10665E-02   -0.10909E-03 12752   0.272E-01    0.264E-01
DAV:  37    -0.478092982273E+03   -0.34532E-02   -0.47603E-03 12280   0.786E-01    0.236E-01
DAV:  38    -0.478094582290E+03   -0.16000E-02   -0.28247E-03 12848   0.405E-01    0.217E-01
DAV:  39    -0.478095821630E+03   -0.12393E-02   -0.74553E-04 10480   0.306E-01    0.194E-01
DAV:  40    -0.478097712336E+03   -0.18907E-02   -0.37641E-03 12192   0.653E-01    0.177E-01
DAV:  41    -0.478099355247E+03   -0.16429E-02   -0.31422E-03 12544   0.547E-01    0.141E-01
DAV:  42    -0.478100346088E+03   -0.99084E-03   -0.26785E-03 12496   0.583E-01    0.121E-01
DAV:  43    -0.478100853215E+03   -0.50713E-03   -0.15286E-03 12480   0.323E-01    0.109E-01
DAV:  44    -0.478101313458E+03   -0.46024E-03   -0.47827E-04  9176   0.272E-01    0.808E-02
DAV:  45    -0.478101632855E+03   -0.31940E-03   -0.17647E-03 12048   0.438E-01    0.741E-02
DAV:  46    -0.478101720103E+03   -0.87248E-04   -0.35779E-04 11000   0.115E-01    0.709E-02
DAV:  47    -0.478101815912E+03   -0.95809E-04   -0.76675E-04  8600   0.341E-01    0.536E-02
DAV:  48    -0.478101903408E+03   -0.87496E-04   -0.61469E-04 11184   0.160E-01    0.466E-02
DAV:  49    -0.478101912670E+03   -0.92623E-05   -0.65781E-05  6920   0.105E-01
   1 F= -.47810191E+03 E0= -.47810191E+03  d E =-.177241E-65  mag=    -0.0000
```

This is critic2's table, with the atoms in order of atomic number. Volumes are in bohr³, each of 0.14818 Å³. The last column has the valence electrons in each basin, and the columns cp, ncp and mult, which label the sites, aren't used. Nor are Pop and Lap, the sums of the whole density and its Laplacian, which the cusps spoil.

```
* Integrated atomic properties
# Integrable properties 1 to 4
# Id   cp   ncp   Name  Z   mult     Volume            Pop             Lap          electrons
  1    1    1      B    5   --   1.05956201E+01  2.57678460E+00  3.17178284E-02  5.90328867E-01
  2    2    2      B    5   --   1.10379936E+01  2.60136613E+00 -1.85971990E-02  5.96114096E-01
  3    3    3      B    5   --   1.08908001E+01  2.58326828E+00  1.77745351E-02  5.92068444E-01
  4    4    4      B    5   --   1.03353333E+01  2.58560960E+00 -9.41649542E-02  5.94691775E-01
  5    5    3      B    5   --   1.08907996E+01  2.58326952E+00  1.77749122E-02  5.92071960E-01
  6    6    4      B    5   --   1.03358886E+01  2.58562426E+00 -9.41957862E-02  5.94700251E-01
  7    7    1      B    5   --   1.05956610E+01  2.57677798E+00  3.17228666E-02  5.90324580E-01
  8    8    2      B    5   --   1.10380394E+01  2.60136673E+00 -1.85968667E-02  5.96113603E-01
  9    9    5      O    8   --   8.63845698E+01  9.46057070E+00 -6.12382793E-01  7.47258463E+00
  10   10   6      O    8   --   8.22588721E+01  9.51464907E+00 -5.04592473E-01  7.49893953E+00
  11   11   7      O    8   --   8.53641642E+01  9.44885080E+00  1.71273215E-02  7.46825775E+00
  12   12   8      O    8   --   8.84121272E+01  8.98774526E+00 -6.76876175E-01  6.98316462E+00
  13   13   9      O    8   --   7.64204345E+01  9.47282366E+00  5.03708269E-01  7.48139157E+00
  14   14   10     O    8   --   1.05863398E+02  9.63014683E+00  1.59664296E-01  7.62934784E+00
  15   15   11     O    8   --   8.04188547E+01  9.42326589E+00 -3.99070454E-01  7.44246195E+00
  16   16   12     O    8   --   9.25782758E+01  9.41096187E+00  2.63137177E-01  7.40048730E+00
  17   17   13     O    8   --   8.06504508E+01  9.42962884E+00 -1.08877040E-01  7.43614602E+00
  18   18   14     O    8   --   9.47879280E+01  8.97356600E+00  4.71270865E-02  6.99599942E+00
  19   19   15     O    8   --   1.03960208E+02  9.65732832E+00  4.28153444E-01  7.40452709E+00
  20   20   16     O    8   --   1.14358552E+02  9.64246560E+00 -7.58138209E-02  7.62955467E+00
  21   21   7      O    8   --   8.53642771E+01  9.44885584E+00  1.70526208E-02  7.46825498E+00
  22   22   9      O    8   --   7.64202462E+01  9.47282405E+00  5.03549252E-01  7.48138891E+00
  23   23   5      O    8   --   8.63840530E+01  9.46056305E+00 -6.12871695E-01  7.47258383E+00
  24   24   14     O    8   --   9.47879895E+01  8.97341194E+00  4.68744344E-02  6.99599697E+00
  25   25   6      O    8   --   8.22589792E+01  9.51470250E+00 -5.05445451E-01  7.49894917E+00
  26   26   16     O    8   --   1.14359411E+02  9.64246718E+00 -7.57942505E-02  7.62956034E+00
  27   27   13     O    8   --   8.06505853E+01  9.42967243E+00 -1.08844694E-01  7.43617180E+00
  28   28   15     O    8   --   1.03960788E+02  9.65731782E+00  4.28056927E-01  7.40453524E+00
  29   29   11     O    8   --   8.04189884E+01  9.42330041E+00 -3.99068028E-01  7.44246603E+00
  30   30   8      O    8   --   8.84122753E+01  8.98766614E+00 -6.76900028E-01  6.98316876E+00
  31   31   12     O    8   --   9.25805922E+01  9.41088882E+00  2.62674533E-01  7.40055569E+00
  32   32   10     O    8   --   1.05862318E+02  9.63014153E+00  1.59664688E-01  7.62934300E+00
  33   33   17     S    16  --   1.60095106E+02  1.66263725E+01 -2.62577405E-01  6.22894812E+00
  34   34   18     S    16  --   1.52935417E+02  1.59877930E+01 -2.53556446E-01  6.22446180E+00
  35   35   17     S    16  --   1.60093921E+02  1.66262927E+01 -2.62593809E-01  6.22892546E+00
  36   36   19     S    16  --   1.57788734E+02  1.58292862E+01 -1.13934648E-01  6.21511015E+00
  37   37   20     S    16  --   1.68949747E+02  1.63367040E+01 -4.04330947E-01  6.25697160E+00
  38   38   19     S    16  --   1.57789160E+02  1.58293163E+01 -1.13785531E-01  6.21511093E+00
  39   39   20     S    16  --   1.68946344E+02  1.63366189E+01 -4.03817956E-01  6.25688375E+00
  40   40   18     S    16  --   1.52936296E+02  1.59879438E+01 -2.53423591E-01  6.22447677E+00
  41   41   21     V    23  --   5.36256968E+01  2.05374759E+01  2.31479879E-01  1.09857109E+01
  42   42   22     V    23  --   5.38085500E+01  2.01822472E+01  1.82686500E-01  1.09404921E+01
  43   43   23     V    23  --   5.38416841E+01  2.00053187E+01 -8.06766627E-02  1.09796056E+01
  44   44   24     V    23  --   5.41763730E+01  2.54811398E+01  1.72455776E+00  1.09525557E+01
  45   45   23     V    23  --   5.38416680E+01  2.00053701E+01 -8.06313532E-02  1.09796592E+01
  46   46   24     V    23  --   5.41764951E+01  2.54811284E+01  1.72448397E+00  1.09525772E+01
  47   47   21     V    23  --   5.36286577E+01  2.05376252E+01  2.29818295E-01  1.09857811E+01
  48   48   22     V    23  --   5.38079423E+01  2.01821181E+01  1.82613465E-01  1.09404720E+01
------------------------------------------------------------------------------------------------
  Sum                            3.97908027E+03  5.48770632E+02 -8.78144779E-12  3.19999993E+02
```

critic2 took 7.7 s, reading the grids included, with 16 threads (AMD EPYC).

The basins hold 320.000 of the cell's 320 valence electrons, and fill 589.64 of its 589.64 Å³. An atom's charge is the valence count that the calculation gives it, less the electrons N in its basin. Its radius is that of a sphere of the basin's volume.

The moments are sums of VASP's spin density in soft-edged spheres round the atoms, as large as can be without overlapping (radii O 0.61 Å, V 0.77 Å). They miss the spin between the spheres, so they can lie below VASP's projected moments.

| Site | Atoms | Fractional position | Valence | N | Charge (e) | Volume (Å³) | Radius (Å) | Moment in a sphere (μB) |
| --- | --- | --- | --- | --- | --- | --- | --- | --- |
| V1 | 2 | 0.037 0.182 0.794 | 13 | 10.986 | +2.014 | 7.95 | 1.24 | +1.18, -1.18 |
| V2 | 2 | 0.577 0.856 0.404 | 13 | 10.941 | +2.059 | 7.97 | 1.24 | -0.97, +0.97 |
| V3 | 2 | 0.468 0.823 0.706 | 13 | 10.980 | +2.020 | 7.98 | 1.24 | +1.18, -1.18 |
| V4 | 2 | 0.918 0.140 0.097 | 13 | 10.953 | +2.047 | 8.03 | 1.24 | -1.00, +1.00 |
| B1 | 2 | 0.124 0.145 0.363 | 3 | 0.590 | +2.410 | 1.57 | 0.72 | 0.00, 0.00 |
| B2 | 2 | 0.649 0.813 0.974 | 3 | 0.596 | +2.404 | 1.64 | 0.73 | 0.00, 0.00 |
| B3 | 2 | 0.375 0.851 0.133 | 3 | 0.592 | +2.408 | 1.61 | 0.73 | 0.00, 0.00 |
| B4 | 2 | 0.849 0.175 0.520 | 3 | 0.595 | +2.405 | 1.53 | 0.72 | 0.00, 0.00 |
| S1 | 2 | 0.685 0.448 0.424 | 6 | 6.229 | -0.229 | 23.72 | 1.78 | +0.03, -0.03 |
| S2 | 2 | 0.617 0.424 0.610 | 6 | 6.224 | -0.224 | 22.66 | 1.76 | -0.04, +0.04 |
| S3 | 2 | 0.935 0.566 0.857 | 6 | 6.215 | -0.215 | 23.38 | 1.77 | -0.04, +0.04 |
| S4 | 2 | 0.158 0.472 0.882 | 6 | 6.257 | -0.257 | 25.04 | 1.81 | -0.03, +0.03 |
| O1 | 2 | 0.188 0.832 0.084 | 6 | 7.473 | -1.473 | 12.80 | 1.45 | +0.01, -0.01 |
| O2 | 2 | 0.842 0.880 0.029 | 6 | 7.499 | -1.499 | 12.19 | 1.43 | 0.00, 0.00 |
| O3 | 2 | 0.310 0.166 0.416 | 6 | 7.468 | -1.468 | 12.65 | 1.45 | +0.01, -0.01 |
| O4 | 2 | 0.269 0.840 0.812 | 6 | 6.983 | -0.983 | 13.10 | 1.46 | -0.16, +0.16 |
| O5 | 2 | 0.655 0.105 0.466 | 6 | 7.481 | -1.481 | 11.32 | 1.39 | 0.00, 0.00 |
| O6 | 2 | 0.994 0.201 0.438 | 6 | 7.629 | -1.629 | 15.69 | 1.55 | 0.00, 0.00 |
| O7 | 2 | 0.061 0.066 0.236 | 6 | 7.442 | -1.442 | 11.92 | 1.42 | 0.00, 0.00 |
| O8 | 2 | 0.890 0.215 0.653 | 6 | 7.401 | -1.401 | 13.72 | 1.49 | -0.01, +0.01 |
| O9 | 2 | 0.438 0.930 0.262 | 6 | 7.436 | -1.436 | 11.95 | 1.42 | 0.00, 0.00 |
| O10 | 2 | 0.245 0.176 0.694 | 6 | 6.996 | -0.996 | 14.05 | 1.50 | -0.15, +0.15 |
| O11 | 2 | 0.611 0.766 0.840 | 6 | 7.404 | -1.404 | 15.41 | 1.54 | -0.01, +0.01 |
| O12 | 2 | 0.502 0.795 0.056 | 6 | 7.630 | -1.630 | 16.95 | 1.59 | 0.00, 0.00 |

For an error bar the charges were found again in r²SCAN+U with lighter settings: 500 eV, a 2×1×1 mesh, a grid of 90×108×120 points and no rVV10.

```
* Integrated atomic properties
# Integrable properties 1 to 4
# Id   cp   ncp   Name  Z   mult     Volume            Pop             Lap          electrons
  1    1    1      B    5   --   1.08021504E+01  2.58928233E+00 -8.76259374E-02  6.02800120E-01
  2    2    2      B    5   --   1.12286241E+01  2.59998983E+00  6.68454517E-02  6.06844494E-01
  3    3    3      B    5   --   1.10914037E+01  2.61841468E+00  9.23237114E-02  6.03752828E-01
  4    4    4      B    5   --   1.05365459E+01  2.58809561E+00  9.73915495E-02  6.06865455E-01
  5    5    3      B    5   --   1.10914037E+01  2.61841468E+00  9.23237114E-02  6.03752828E-01
  6    6    4      B    5   --   1.05365459E+01  2.58809561E+00  9.73915495E-02  6.06865455E-01
  7    7    1      B    5   --   1.08021504E+01  2.58928233E+00 -8.76259374E-02  6.02800120E-01
  8    8    2      B    5   --   1.12286241E+01  2.59998983E+00  6.68454517E-02  6.06844494E-01
  9    9    5      O    8   --   8.62604655E+01  9.65101007E+00  2.02733802E-01  7.46674138E+00
  10   10   6      O    8   --   8.22041922E+01  9.46121701E+00  1.35687881E-01  7.49425870E+00
  11   11   7      O    8   --   8.52002943E+01  9.74502641E+00 -3.15087690E-01  7.46264971E+00
  12   12   8      O    8   --   8.82827270E+01  8.91423742E+00 -1.49315147E-01  6.97504234E+00
  13   13   9      O    8   --   7.63177571E+01  9.50823549E+00 -6.36122951E-02  7.47840956E+00
  14   14   10     O    8   --   1.05770715E+02  9.54038826E+00 -8.48814968E-02  7.62363276E+00
  15   15   11     O    8   --   8.03510818E+01  9.39033411E+00 -7.19464830E-02  7.43818006E+00
  16   16   12     O    8   --   9.24309609E+01  9.41249456E+00 -2.00181563E-01  7.39375417E+00
  17   17   13     O    8   --   8.05947020E+01  9.35369446E+00 -8.09139302E-01  7.43186172E+00
  18   18   14     O    8   --   9.46918478E+01  9.04796362E+00 -5.14386097E-02  6.98819298E+00
  19   19   15     O    8   --   1.03803884E+02  9.48824869E+00 -3.40258464E-01  7.39941219E+00
  20   20   16     O    8   --   1.14008813E+02  9.65797469E+00  7.20771810E-02  7.62305862E+00
  21   21   7      O    8   --   8.52002943E+01  9.74502641E+00 -3.15087690E-01  7.46264971E+00
  22   22   9      O    8   --   7.63177571E+01  9.50823549E+00 -6.36122951E-02  7.47840956E+00
  23   23   5      O    8   --   8.62604655E+01  9.65101007E+00  2.02733802E-01  7.46674138E+00
  24   24   14     O    8   --   9.46918478E+01  9.04796362E+00 -5.14386097E-02  6.98819298E+00
  25   25   6      O    8   --   8.22041922E+01  9.46121701E+00  1.35687881E-01  7.49425870E+00
  26   26   16     O    8   --   1.14008813E+02  9.65797469E+00  7.20771810E-02  7.62305862E+00
  27   27   13     O    8   --   8.05947020E+01  9.35369446E+00 -8.09139302E-01  7.43186172E+00
  28   28   15     O    8   --   1.03803884E+02  9.48824869E+00 -3.40258464E-01  7.39941219E+00
  29   29   11     O    8   --   8.03510818E+01  9.39033411E+00 -7.19464830E-02  7.43818006E+00
  30   30   8      O    8   --   8.82827270E+01  8.91423742E+00 -1.49315147E-01  6.97504234E+00
  31   31   12     O    8   --   9.24309609E+01  9.41249456E+00 -2.00181563E-01  7.39375417E+00
  32   32   10     O    8   --   1.05770715E+02  9.54038826E+00 -8.48814968E-02  7.62363276E+00
  33   33   17     S    16  --   1.60128552E+02  1.58062600E+01  1.76302475E-01  6.22902749E+00
  34   34   18     S    16  --   1.52939781E+02  1.59112144E+01  4.73912387E-01  6.22289772E+00
  35   35   17     S    16  --   1.60128552E+02  1.58062600E+01  1.76302475E-01  6.22902749E+00
  36   36   19     S    16  --   1.57782646E+02  1.77904446E+01 -1.80018890E-01  6.21292090E+00
  37   37   20     S    16  --   1.69208403E+02  1.73786297E+01 -2.90287922E-01  6.25588178E+00
  38   38   19     S    16  --   1.57782646E+02  1.77904446E+01 -1.80018890E-01  6.21292090E+00
  39   39   20     S    16  --   1.69208403E+02  1.73786297E+01 -2.90287922E-01  6.25588178E+00
  40   40   18     S    16  --   1.52939781E+02  1.59112144E+01  4.73912387E-01  6.22289772E+00
  41   41   21     V    23  --   5.37231211E+01  1.98856690E+01 -4.36873288E-03  1.09917773E+01
  42   42   22     V    23  --   5.39498809E+01  1.97209534E+01  1.08770313E-01  1.09466101E+01
  43   43   23     V    23  --   5.38792692E+01  2.26914954E+01  1.27614964E+00  1.09840687E+01
  44   44   24     V    23  --   5.43523143E+01  1.98117345E+01 -5.40318576E-02  1.09613554E+01
  45   45   23     V    23  --   5.38792692E+01  2.26914954E+01  1.27614964E+00  1.09840687E+01
  46   46   24     V    23  --   5.43523143E+01  1.98117345E+01 -5.40318576E-02  1.09613554E+01
  47   47   21     V    23  --   5.37231211E+01  1.98856690E+01 -4.36873288E-03  1.09917773E+01
  48   48   22     V    23  --   5.39498809E+01  1.97209534E+01  1.08770313E-01  1.09466101E+01
------------------------------------------------------------------------------------------------
  Sum                            3.97908027E+03  5.45126016E+02  2.26364760E-12  3.19999993E+02
```

critic2 took 2.6 s, reading the grids included, with 16 threads (AMD EPYC).

Then they were found with those settings in the hybrid HSE06, with no U.

```
       N       E                     dE             d eps       ncg     rms          rms(c)
DAV:   1    -0.471047608579E+03   -0.47105E+03   -0.54156E+00  2408   0.203E+01    0.225E+00
DAV:   2    -0.471114517980E+03   -0.66909E-01   -0.50370E-01  2864   0.596E+00    0.189E+00
DAV:   3    -0.471105991666E+03    0.85263E-02   -0.10854E-01  2856   0.255E+00    0.142E+00
DAV:   4    -0.471104896352E+03    0.10953E-02   -0.32996E-02  2736   0.123E+00    0.104E+00
DAV:   5    -0.471103854502E+03    0.10418E-02   -0.85026E-03  1856   0.641E-01    0.792E-01
DAV:   6    -0.471103208452E+03    0.64605E-03   -0.37529E-03  1336   0.463E-01    0.604E-01
DAV:   7    -0.471102685533E+03    0.52292E-03   -0.17405E-03  1120   0.457E-01    0.456E-01
DAV:   8    -0.471102452053E+03    0.23348E-03   -0.19217E-03  1152   0.396E-01    0.342E-01
DAV:   9    -0.471102360867E+03    0.91186E-04   -0.10088E-03  1024   0.438E-01    0.258E-01
DAV:  10    -0.471102354512E+03    0.63556E-05   -0.10357E-03  1040   0.364E-01    0.197E-01
DAV:  11    -0.471102393243E+03   -0.38732E-04   -0.86762E-04  1024   0.383E-01    0.151E-01
DAV:  12    -0.471102451946E+03   -0.58703E-04   -0.79999E-04  1024   0.347E-01    0.117E-01
DAV:  13    -0.471102516160E+03   -0.64214E-04   -0.70651E-04  1000   0.350E-01    0.922E-02
DAV:  14    -0.471102631016E+03   -0.11486E-03   -0.11489E-03  1040   0.313E-01
   1 F= -.47110263E+03 E0= -.47110263E+03  d E =-.107423E-24  mag=    -0.0000
```

```
* Integrated atomic properties
# Integrable properties 1 to 4
# Id   cp   ncp   Name  Z   mult     Volume            Pop             Lap          electrons
  1    1    1      B    5   --   1.10601618E+01  2.60418431E+00 -8.35235762E-02  6.17412597E-01
  2    2    2      B    5   --   1.14878021E+01  2.61480229E+00  6.52733517E-02  6.21696113E-01
  3    3    3      B    5   --   1.13544358E+01  2.63330743E+00  9.21500347E-02  6.18450205E-01
  4    4    4      B    5   --   1.07825788E+01  2.60351357E+00  9.76952427E-02  6.22009013E-01
  5    5    3      B    5   --   1.13544291E+01  2.63330724E+00  9.21491955E-02  6.18450055E-01
  6    6    4      B    5   --   1.07825838E+01  2.60351379E+00  9.76949668E-02  6.22008792E-01
  7    7    1      B    5   --   1.10601523E+01  2.60418394E+00 -8.35236813E-02  6.17412293E-01
  8    8    2      B    5   --   1.14878019E+01  2.61480238E+00  6.52732905E-02  6.21695944E-01
  9    9    5      O    8   --   8.60730928E+01  9.65047752E+00  1.98154279E-01  7.46591915E+00
  10   10   6      O    8   --   8.19995265E+01  9.46227395E+00  1.41160770E-01  7.49427550E+00
  11   11   7      O    8   --   8.50227895E+01  9.74397430E+00 -3.00377129E-01  7.46148652E+00
  12   12   8      O    8   --   8.80843507E+01  8.90810875E+00 -1.18947143E-01  6.96889769E+00
  13   13   9      O    8   --   7.61861895E+01  9.50804529E+00 -3.71872624E-02  7.47805499E+00
  14   14   10     O    8   --   1.05711733E+02  9.53529060E+00 -7.47317762E-02  7.61853801E+00
  15   15   11     O    8   --   8.01510909E+01  9.38795817E+00 -5.18857354E-02  7.43598205E+00
  16   16   12     O    8   --   9.25020895E+01  9.41718615E+00 -2.54579491E-01  7.39928666E+00
  17   17   13     O    8   --   8.03985517E+01  9.35204137E+00 -8.13210402E-01  7.43074900E+00
  18   18   14     O    8   --   9.45293010E+01  9.04484277E+00 -4.04154856E-02  6.98482863E+00
  19   19   15     O    8   --   1.03938850E+02  9.49489790E+00 -3.15919903E-01  7.40604866E+00
  20   20   16     O    8   --   1.14060049E+02  9.65253317E+00  6.96894217E-02  7.61773794E+00
  21   21   7      O    8   --   8.50227529E+01  9.74397100E+00 -3.00431077E-01  7.46148357E+00
  22   22   9      O    8   --   7.61861202E+01  9.50804281E+00 -3.72022120E-02  7.47805252E+00
  23   23   5      O    8   --   8.60731650E+01  9.65047591E+00  1.98160849E-01  7.46591937E+00
  24   24   14     O    8   --   9.45293211E+01  9.04484503E+00 -4.04156887E-02  6.98482979E+00
  25   25   6      O    8   --   8.19994892E+01  9.46227164E+00  1.41130410E-01  7.49427410E+00
  26   26   16     O    8   --   1.14059981E+02  9.65253351E+00  6.96894670E-02  7.61773786E+00
  27   27   13     O    8   --   8.03984953E+01  9.35203709E+00 -8.13242506E-01  7.43074448E+00
  28   28   15     O    8   --   1.03938998E+02  9.49490501E+00 -3.15926358E-01  7.40605337E+00
  29   29   11     O    8   --   8.01510669E+01  9.38795545E+00 -5.18852832E-02  7.43597869E+00
  30   30   8      O    8   --   8.80843863E+01  8.90811062E+00 -1.18962918E-01  6.96889995E+00
  31   31   12     O    8   --   9.25020569E+01  9.41718804E+00 -2.54584558E-01  7.39928750E+00
  32   32   10     O    8   --   1.05711747E+02  9.53529052E+00 -7.47369409E-02  7.61853780E+00
  33   33   17     S    16  --   1.59912508E+02  1.57969357E+01  1.21021832E-01  6.22046878E+00
  34   34   18     S    16  --   1.52686042E+02  1.59044965E+01  5.08065447E-01  6.21592085E+00
  35   35   17     S    16  --   1.59912478E+02  1.57969321E+01  1.21029104E-01  6.22046672E+00
  36   36   19     S    16  --   1.57494052E+02  1.77825077E+01 -1.46772038E-01  6.20494497E+00
  37   37   20     S    16  --   1.68892988E+02  1.73655199E+01 -3.26081459E-01  6.24357977E+00
  38   38   19     S    16  --   1.57494116E+02  1.77825101E+01 -1.46773197E-01  6.20494903E+00
  39   39   20     S    16  --   1.68893066E+02  1.73655230E+01 -3.26077115E-01  6.24358193E+00
  40   40   18     S    16  --   1.52686125E+02  1.59044993E+01  5.08072832E-01  6.21592392E+00
  41   41   21     V    23  --   5.42440408E+01  1.99004132E+01 -8.50242648E-03  1.10063061E+01
  42   42   22     V    23  --   5.41059895E+01  1.97017121E+01  9.55118433E-02  1.09279242E+01
  43   43   23     V    23  --   5.43380851E+01  2.27041000E+01  1.23707120E+00  1.09969340E+01
  44   44   24     V    23  --   5.45236500E+01  1.97938389E+01 -5.35415421E-02  1.09425420E+01
  45   45   23     V    23  --   5.43378773E+01  2.27040860E+01  1.23698542E+00  1.09969185E+01
  46   46   24     V    23  --   5.45239067E+01  1.97938551E+01 -5.35349150E-02  1.09425557E+01
  47   47   21     V    23  --   5.42439928E+01  1.99004163E+01 -8.51915051E-03  1.10063011E+01
  48   48   22     V    23  --   5.41062098E+01  1.97017270E+01  9.55120170E-02  1.09279364E+01
------------------------------------------------------------------------------------------------
  Sum                            3.97908027E+03  5.45125944E+02 -7.13915038E-13  3.19999993E+02
```

The error bar is the root of the sum of the squares of the two changes in each element's mean. It covers the settings and the choice between these two functionals, and not the choice of how to divide space.

| Element | First run (e) | Lighter settings (e) | HSE06 (e) | ± |
| --- | --- | --- | --- | --- |
| V | +2.035 | +2.029 | +2.032 | 0.007 |
| B | +2.407 | +2.395 | +2.380 | 0.019 |
| S | -0.231 | -0.230 | -0.221 | 0.009 |
| O | -1.404 | -1.398 | -1.397 | 0.006 |

Hirshfeld's rule divides space otherwise. It shares the density at each point among the atoms in proportion to their free, neutral densities, and usually gives smaller charges. Here it was applied to the smooth valence density of the first run.

```
* Integrated atomic properties
# Integrable properties 1 to 4
# Id   cp   ncp   Name  Z   mult     Volume            Pop             Lap          electrons
  1    1    1      B    5   --   7.02967737E+01  4.68351317E+00  4.12462879E+00  2.72056685E+00
  2    2    2      B    5   --   7.87428144E+01  4.71287415E+00  4.12010028E+00  2.73041418E+00
  3    3    3      B    5   --   7.34370818E+01  4.68572862E+00  4.11515023E+00  2.71787633E+00
  4    4    4      B    5   --   7.02443747E+01  4.71168843E+00  4.11201021E+00  2.74386615E+00
  5    5    3      B    5   --   7.34370818E+01  4.68573581E+00  4.11516281E+00  2.71789118E+00
  6    6    4      B    5   --   7.02443747E+01  4.71170244E+00  4.11195040E+00  2.74387440E+00
  7    7    1      B    5   --   7.02967737E+01  4.68349072E+00  4.12464969E+00  2.72055477E+00
  8    8    2      B    5   --   7.87428144E+01  4.71287719E+00  4.12009357E+00  2.73041520E+00
  9    9    5      O    8   --   5.08164166E+01  8.25248497E+00 -2.78615462E+00  6.25908380E+00
  10   10   6      O    8   --   4.80716509E+01  8.25836010E+00 -2.98776763E+00  6.23872090E+00
  11   11   7      O    8   --   5.04955044E+01  8.24331964E+00 -2.79467881E+00  6.25742437E+00
  12   12   8      O    8   --   5.71156601E+01  8.26960537E+00 -1.90446121E+00  6.26780071E+00
  13   13   9      O    8   --   4.61431871E+01  8.23141067E+00 -2.97845722E+00  6.23629600E+00
  14   14   10     O    8   --   5.89358768E+01  8.20872453E+00 -2.95666578E+00  6.19283731E+00
  15   15   11     O    8   --   4.87047993E+01  8.23905340E+00 -2.72610831E+00  6.25324124E+00
  16   16   12     O    8   --   5.64470136E+01  8.29193935E+00 -2.46254023E+00  6.27461272E+00
  17   17   13     O    8   --   4.86967576E+01  8.24986091E+00 -2.73121087E+00  6.25154069E+00
  18   18   14     O    8   --   5.95401570E+01  8.24735134E+00 -1.93697922E+00  6.27257984E+00
  19   19   15     O    8   --   6.12454664E+01  8.54026765E+00 -2.48620709E+00  6.28104951E+00
  20   20   16     O    8   --   6.15051011E+01  8.22156818E+00 -2.96481798E+00  6.19375485E+00
  21   21   7      O    8   --   5.04955044E+01  8.24332588E+00 -2.79472241E+00  6.25741626E+00
  22   22   9      O    8   --   4.61431871E+01  8.23141522E+00 -2.97847050E+00  6.23629787E+00
  23   23   5      O    8   --   5.08164166E+01  8.25249603E+00 -2.78607252E+00  6.25910176E+00
  24   24   14     O    8   --   5.95401570E+01  8.24717929E+00 -1.93701495E+00  6.27255786E+00
  25   25   6      O    8   --   4.80716509E+01  8.25842193E+00 -2.98781502E+00  6.23873092E+00
  26   26   16     O    8   --   6.15051011E+01  8.22156248E+00 -2.96481167E+00  6.19375396E+00
  27   27   13     O    8   --   4.86967576E+01  8.24990424E+00 -2.73121541E+00  6.25155946E+00
  28   28   15     O    8   --   6.12454664E+01  8.54025151E+00 -2.48619566E+00  6.28105458E+00
  29   29   11     O    8   --   4.87047993E+01  8.23908124E+00 -2.72625283E+00  6.25322961E+00
  30   30   8      O    8   --   5.71156601E+01  8.26953267E+00 -1.90437127E+00  6.26780751E+00
  31   31   12     O    8   --   5.64470136E+01  8.29182155E+00 -2.46249307E+00  6.27463720E+00
  32   32   10     O    8   --   5.89358768E+01  8.20872741E+00 -2.95666592E+00  6.19283883E+00
  33   33   17     S    16  --   1.43560893E+02  1.63621570E+01 -3.08452768E-01  5.96998410E+00
  34   34   18     S    16  --   1.39005687E+02  1.57198565E+01 -2.45847155E-01  5.96207714E+00
  35   35   17     S    16  --   1.43560893E+02  1.63621192E+01 -3.08408538E-01  5.96999728E+00
  36   36   19     S    16  --   1.41954404E+02  1.55747306E+01 -2.38900361E-01  5.96598431E+00
  37   37   20     S    16  --   1.48943988E+02  1.60525100E+01 -3.22759559E-01  5.97824768E+00
  38   38   19     S    16  --   1.41954404E+02  1.55747482E+01 -2.38911822E-01  5.96597517E+00
  39   39   20     S    16  --   1.48943988E+02  1.60524960E+01 -3.22651343E-01  5.97823207E+00
  40   40   18     S    16  --   1.39005687E+02  1.57199676E+01 -2.45892476E-01  5.96206672E+00
  41   41   21     V    23  --   1.21328374E+02  2.21452232E+01  4.14485439E+00  1.25811964E+01
  42   42   22     V    23  --   1.17843157E+02  2.17893612E+01  4.06735232E+00  1.25354018E+01
  43   43   23     V    23  --   1.20215095E+02  2.16122333E+01  4.15529204E+00  1.25743517E+01
  44   44   24     V    23  --   1.16249899E+02  2.70815408E+01  3.99262252E+00  1.25410243E+01
  45   45   23     V    23  --   1.20215095E+02  2.16122661E+01  4.15520723E+00  1.25743870E+01
  46   46   24     V    23  --   1.16249899E+02  2.70815143E+01  3.99262624E+00  1.25410376E+01
  47   47   21     V    23  --   1.21328374E+02  2.21453633E+01  4.14480474E+00  1.25812337E+01
  48   48   22     V    23  --   1.17843157E+02  2.17892689E+01  4.06746878E+00  1.25354091E+01
------------------------------------------------------------------------------------------------
  Sum                            3.97908027E+03  5.48770632E+02  1.43582923E-10  3.19999993E+02
```

critic2 took 13.5 s, reading the grids included, with 16 threads (AMD EPYC).

| Element | Valence | Mean N | Hirshfeld charge (e) | Bader charge (e) |
| --- | --- | --- | --- | --- |
| V | 13 | 12.558 | +0.442 | +2.035 |
| B | 3 | 2.728 | +0.272 | +2.407 |
| S | 6 | 5.969 | +0.031 | -0.231 |
| O | 6 | 6.248 | -0.248 | -1.404 |

The nominal charges are oxidation states that were assumed with the composition, and not calculated, so they need not be this structure's. Against them the mean Bader charges are V +2.04 for +5 (41%), B +2.41 for +3 (80%), S -0.23 for -2 (12%) and O -1.40 for -2 (70%).

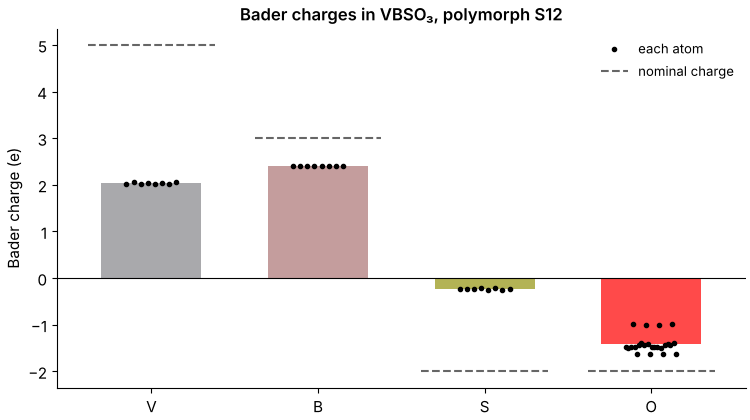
The Bader charge of each atom (dots) and each element's mean (bars), with the assumed nominal charges (dashed).

Neighbours are pairs with no third atom in the sphere that they span, and within 1.2 times either atom's nearest distance, with each distance scaled by the two covalent radii. A contact with under a fifth of the density of the densest one between the same elements is left out, as is one whose line dips twice. Along each pair's straight line the density of all electrons was interpolated, and its least value found. That lies close to the bond critical point of an unbent bond. It is low where closed shells touch, and higher where electrons are shared. Its place divides the distance into two radii.

| Pair | Distance (Å) | In the cell | Least density (e/Å³) | First radius (Å) | Second radius (Å) |
| --- | --- | --- | --- | --- | --- |
| B4–O8 | 1.333 | 2 | 1.553 | 0.44 | 0.89 |
| B2–O11 | 1.348 | 2 | 1.517 | 0.44 | 0.90 |
| B4–O6 | 1.355 | 2 | 1.393 | 0.45 | 0.91 |
| B1–O6 | 1.357 | 2 | 1.392 | 0.45 | 0.91 |
| B2–O12 | 1.359 | 2 | 1.377 | 0.45 | 0.91 |
| B3–O12 | 1.361 | 2 | 1.373 | 0.45 | 0.91 |
| B3–O1 | 1.367 | 2 | 1.427 | 0.45 | 0.92 |
| B1–O3 | 1.370 | 2 | 1.413 | 0.45 | 0.92 |
| B1–O7 | 1.372 | 2 | 1.421 | 0.45 | 0.92 |
| B3–O9 | 1.377 | 2 | 1.405 | 0.45 | 0.92 |
| B2–O2 | 1.411 | 2 | 1.285 | 0.47 | 0.95 |
| B4–O5 | 1.416 | 2 | 1.266 | 0.47 | 0.95 |
| S3–S4 | 1.973 | 2 | 1.172 | 0.99 | 0.99 |
| S1–S2 | 1.978 | 2 | 1.161 | 0.99 | 0.99 |
| V4–O4 | 1.688 | 2 | 1.368 | 0.86 | 0.83 |
| V2–O10 | 1.700 | 2 | 1.327 | 0.87 | 0.83 |
| V1–O8 | 1.816 | 2 | 0.919 | 0.91 | 0.91 |
| V3–O4 | 1.839 | 2 | 0.865 | 0.92 | 0.92 |
| V3–O11 | 1.839 | 2 | 0.871 | 0.92 | 0.92 |
| V1–O10 | 1.846 | 2 | 0.852 | 0.92 | 0.92 |
| V4–O7 | 1.953 | 2 | 0.667 | 0.96 | 1.00 |
| V2–O9 | 1.960 | 2 | 0.652 | 0.96 | 1.00 |
| V2–O3 | 2.001 | 2 | 0.581 | 0.98 | 1.02 |
| V4–O1 | 2.005 | 2 | 0.577 | 0.98 | 1.02 |
| V3–O9 | 2.032 | 2 | 0.532 | 1.00 | 1.04 |
| V1–O7 | 2.042 | 2 | 0.510 | 1.00 | 1.04 |
| V3–O3 | 2.043 | 2 | 0.523 | 1.00 | 1.04 |
| V1–O1 | 2.054 | 2 | 0.506 | 1.01 | 1.05 |
| V2–O5 | 2.070 | 2 | 0.496 | 1.01 | 1.06 |
| V3–O5 | 2.129 | 2 | 0.416 | 1.02 | 1.11 |
| V1–O2 | 2.130 | 2 | 0.413 | 1.02 | 1.11 |
| V4–O2 | 2.169 | 2 | 0.382 | 1.04 | 1.13 |
| V4–O2 | 2.207 | 2 | 0.358 | 1.06 | 1.15 |
| V2–O5 | 2.226 | 2 | 0.342 | 1.07 | 1.16 |
| V2–S2 | 2.442 | 2 | 0.448 | 1.07 | 1.37 |
| V1–S4 | 2.448 | 2 | 0.410 | 1.08 | 1.37 |
| V4–S3 | 2.448 | 2 | 0.439 | 1.08 | 1.37 |
| V3–S1 | 2.477 | 2 | 0.400 | 1.09 | 1.39 |

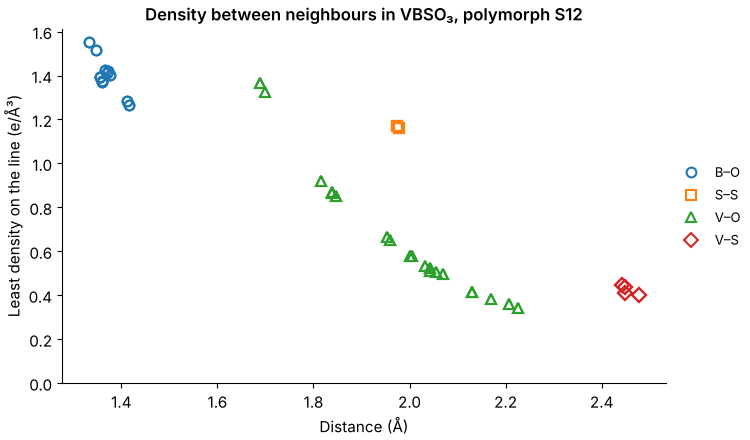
The least electron density on the straight line between each pair of neighbours, against their distance.

This is the density in e/Å³ along the densest contact of each pair of elements, against the share of the way from the first atom to the second.

| Share | B–O, 1.33 Å | S–S, 1.97 Å | V–O, 1.69 Å | V–S, 2.44 Å |
| --- | --- | --- | --- | --- |
| 0.15 | 13.1 | 18 | 21.3 | 11.4 |
| 0.20 | 4.71 | 4.72 | 12.4 | 6.63 |
| 0.25 | 2.26 | 1.95 | 9.18 | 3.13 |
| 0.30 | 1.62 | 1.45 | 5.98 | 1.43 |
| 0.35 | 1.57 | 1.32 | 3.64 | 0.735 |
| 0.40 | 1.72 | 1.24 | 2.27 | 0.494 |
| 0.45 | 1.97 | 1.19 | 1.6 | 0.448 |
| 0.50 | 2.31 | 1.17 | 1.37 | 0.494 |
| 0.55 | 2.74 | 1.19 | 1.46 | 0.601 |
| 0.60 | 3.3 | 1.24 | 1.81 | 0.766 |
| 0.65 | 4.01 | 1.32 | 2.41 | 0.985 |
| 0.70 | 4.89 | 1.44 | 3.3 | 1.24 |
| 0.75 | 5.9 | 1.94 | 4.53 | 1.49 |
| 0.80 | 7.29 | 4.72 | 6.03 | 2.09 |
| 0.85 | 12.3 | 18 | 8.18 | 6.75 |

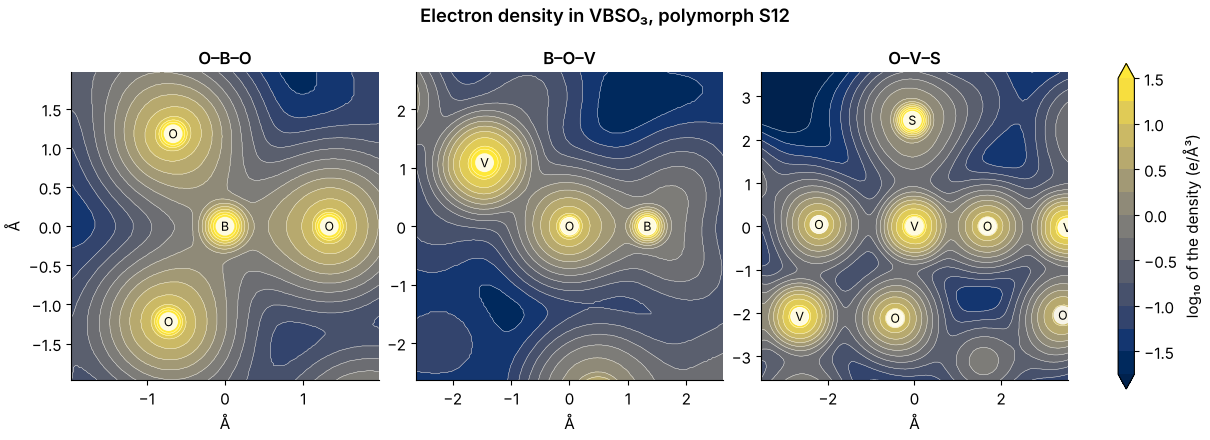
The density of all electrons in planes through O–B–O, B–O–V and O–V–S, with contours a quarter of a decade apart. Atoms within 0.35 Å of a plane are labelled.

The electron localisation function, ELF, is near 1 where electrons pair, 0.5 in a uniform gas, and near 0 between closed shells. It was found from the smooth valence orbitals, as the mean of the two spins', on a grid of 48×54×60 points, so it is only qualitative near a nucleus, and means nothing inside the cores. These are its values along the same lines.

| Share | B–O | S–S | V–O | V–S |
| --- | --- | --- | --- | --- |
| 0.25 | 0.46 | 0.53 | 0.76 | 0.63 |
| 0.30 | 0.65 | 0.68 | 0.73 | 0.41 |
| 0.35 | 0.80 | 0.77 | 0.61 | 0.21 |
| 0.40 | 0.86 | 0.81 | 0.42 | 0.18 |
| 0.45 | 0.88 | 0.82 | 0.26 | 0.36 |
| 0.50 | 0.88 | 0.82 | 0.26 | 0.65 |
| 0.55 | 0.87 | 0.82 | 0.42 | 0.85 |
| 0.60 | 0.85 | 0.81 | 0.64 | 0.92 |
| 0.65 | 0.82 | 0.76 | 0.78 | 0.93 |
| 0.70 | 0.75 | 0.67 | 0.82 | 0.92 |
| 0.75 | 0.65 | 0.52 | 0.79 | 0.89 |

| Pair | Mean ELF where the density is least |
| --- | --- |
| B–O | 0.75 |
| S–S | 0.82 |
| V–O | 0.16 |
| V–S | 0.28 |

Only the outer shell of B counts in this ELF, which raises it beside that element even where a bond is ionic. A high value there doesn't show covalent bonding.

Its maxima above 0.6 that lie over 0.45 Å from every nucleus mark bonding pairs, lone pairs, or the closed outer shell of an anion or a cation. One this close to a heavy atom can lie inside its core. In a void with almost no density the function is unreliable. Those over 0.5 Å beyond the nearest atom's covalent radius aren't listed. This is the highest beside each site.

| Nearest site | ELF | Fractional position | Distance (Å) | Next nearest | Its distance (Å) |
| --- | --- | --- | --- | --- | --- |
| S1 | 0.95 | 0.229 0.463 0.583 | 0.87 | S2 | 2.46 |
| S4 | 0.95 | 0.271 0.537 0.900 | 0.86 | S3 | 2.50 |
| S3 | 0.95 | 0.167 0.500 0.183 | 0.85 | S2 | 2.45 |
| S2 | 0.95 | 0.688 0.500 0.667 | 0.85 | S1 | 2.43 |
| O2 | 0.89 | 0.750 0.852 0.000 | 0.68 | B2 | 0.74 |
| B1 | 0.89 | 0.104 0.111 0.300 | 0.66 | O7 | 0.72 |
| O9 | 0.89 | 0.604 0.111 0.800 | 0.69 | B3 | 0.70 |
| B4 | 0.89 | 0.750 0.148 0.500 | 0.70 | O5 | 0.73 |
| O7 | 0.88 | 0.125 0.056 0.200 | 0.62 | B1 | 1.73 |
| O11 | 0.88 | 0.375 0.204 0.100 | 0.62 | B2 | 0.74 |
| O1 | 0.88 | 0.729 0.167 0.883 | 0.66 | B3 | 0.73 |
| O12 | 0.88 | 0.562 0.241 0.983 | 0.59 | B3 | 1.48 |
| O6 | 0.88 | 0.958 0.759 0.517 | 0.57 | B4 | 1.44 |
| O5 | 0.88 | 0.604 0.111 0.517 | 0.65 | V2 | 1.62 |
| B2 | 0.88 | 0.417 0.185 0.983 | 0.65 | O12 | 0.72 |
| O3 | 0.87 | 0.375 0.148 0.383 | 0.62 | V3 | 1.47 |
| O8 | 0.87 | 0.833 0.222 0.700 | 0.64 | B4 | 1.82 |
| O4 | 0.85 | 0.333 0.815 0.800 | 0.57 | V3 | 1.38 |
| O10 | 0.85 | 0.812 0.796 0.283 | 0.57 | V1 | 1.35 |
| V3 | 0.83 | 0.562 0.130 0.300 | 0.51 | O4 | 1.68 |
| V4 | 0.82 | 0.896 0.185 0.083 | 0.48 | O4 | 1.61 |
| V2 | 0.82 | 0.417 0.093 0.617 | 0.50 | O9 | 1.63 |
| V1 | 0.82 | 0.021 0.148 0.750 | 0.49 | O8 | 1.57 |

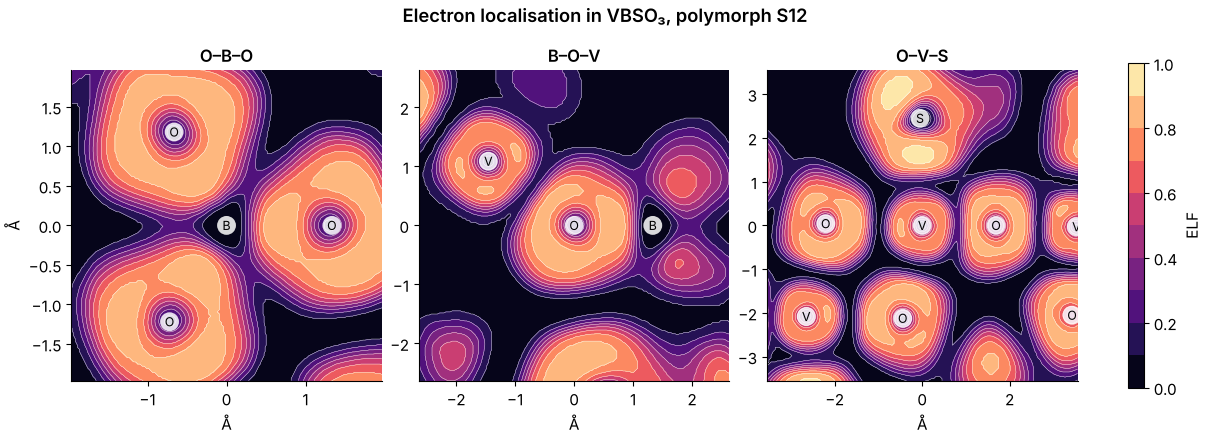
The electron localisation function of the valence electrons in planes through O–B–O, B–O–V and O–V–S. Atoms within 0.35 Å of a plane are labelled, and values inside their cores mean nothing. Any specks or ragged edges where the density is low are numerical noise.

VASP averages an electron's electrostatic energy in the smooth density over a small sphere round each nucleus. Between atoms of one element, a lower energy tends to bind the core electrons more tightly. It isn't a core level, which also feels exchange and correlation, and the true shape of the atom's own shells inside its sphere. So calculated core levels can split by more or less. These are VASP's values in eV, with the atoms in order of atomic number.

```
 average (electrostatic) potential at core
       1 -30.1073       2 -30.1262       3 -30.1756       4 -30.0431       5 -30.1750
       6 -30.0430       7 -30.1080       8 -30.1260       9-120.1082      10-120.5124
      11-120.1039      12-120.4867      13-120.5136      14-120.2712      15-119.9340
      16-119.5073      17-119.9794      18-120.4265      19-119.5652      20-120.3929
      21-120.1048      22-120.5136      23-120.1074      24-120.4257      25-120.5128
      26-120.3926      27-119.9793      28-119.5646      29-119.9352      30-120.4857
      31-119.5054      32-120.2715      33-140.2176      34-140.3092      35-140.2174
      36-140.3612      37-140.1941      38-140.3611      39-140.1939      40-140.3095
      41-102.2979      42-103.1967      43-102.4062      44-103.1328      45-102.4055
      46-103.1330      47-102.2990      48-103.1959
```

| Site | Energy at the core (eV) | Below the element's mean (eV) | Madelung potential of the Bader charges (V) | Of the nominal charges (V) |
| --- | --- | --- | --- | --- |
| V1 | -102.298 | -0.46 | -22.20 | -43.15 |
| V2 | -103.196 | +0.44 | -21.92 | -41.20 |
| V3 | -102.406 | -0.35 | -21.92 | -43.11 |
| V4 | -103.133 | +0.37 | -21.80 | -40.08 |
| B1 | -30.108 | -0.01 | -33.30 | -36.58 |
| B2 | -30.126 | +0.01 | -33.21 | -36.76 |
| B3 | -30.175 | +0.06 | -33.30 | -35.73 |
| B4 | -30.043 | -0.07 | -33.13 | -38.79 |
| S1 | -140.218 | -0.05 | +0.49 | -0.06 |
| S2 | -140.309 | +0.04 | +0.58 | +0.47 |
| S3 | -140.361 | +0.09 | +0.32 | +1.18 |
| S4 | -140.194 | -0.08 | +0.62 | +1.48 |
| O1 | -120.108 | -0.04 | +22.41 | +40.23 |
| O2 | -120.513 | +0.36 | +22.59 | +45.28 |
| O3 | -120.104 | -0.05 | +22.54 | +39.32 |
| O4 | -120.486 | +0.34 | +14.54 | +38.87 |
| O5 | -120.514 | +0.36 | +22.74 | +44.30 |
| O6 | -120.271 | +0.12 | +27.94 | +35.11 |
| O7 | -119.935 | -0.22 | +22.28 | +45.14 |
| O8 | -119.506 | -0.64 | +21.27 | +33.61 |
| O9 | -119.979 | -0.17 | +22.16 | +44.72 |
| O10 | -120.426 | +0.28 | +14.37 | +37.90 |
| O11 | -119.565 | -0.59 | +20.96 | +33.68 |
| O12 | -120.393 | +0.24 | +27.85 | +37.11 |

The Madelung potentials are Ewald sums over point charges at the other nuclei. A higher one binds electrons more tightly, but it leaves out the atom's own charge and the shapes of its neighbours, so it need not follow small shifts. Their energy, E = ½ Σ qV, is -18.24 eV per atom with the Bader charges and -46.63 with the nominal ones.

## Optical properties of VBSO3 in polymorph S12

It is one ordered structure, in space group P-1.

#### Set-up

The cell has 48 atoms, and these vectors in Å, which fix the axes x, y and z and all fractional coordinates: a₁ = (7.1502, -0.0117, 0.0004); a₂ = (-2.1117, 8.2934, 0.0130); a₃ = (-0.4892, -1.4419, 9.9453). The ground state is that of r²SCAN+rVV10 in VASP, at 600 eV on a 3×2×2 mesh, with 320 valence electrons. A Hubbard U − J of 1.9 eV on the d shell of V is added, as calculated in VASP for this composition, chosen within the range tried to match HSE06's moment, and the structure is kept as it was relaxed, without a U and with the relaxation's own spins. The spins are in the lowest collinear order that was found for a cell of 48 atoms, with opposed sublattices.

```
       N       E                     dE             d eps       ncg     rms          rms(c)
DAV:   1     0.749203154856E+04    0.74920E+04   -0.14946E+05  7312   0.196E+03
DAV:   2     0.118113842490E+04   -0.63109E+04   -0.60325E+04 10536   0.118E+03
DAV:   3    -0.331159041707E+03   -0.15123E+04   -0.14056E+04 12808   0.688E+02
DAV:   4    -0.642523157462E+03   -0.31136E+03   -0.29792E+03 12968   0.388E+02
DAV:   5    -0.685547880232E+03   -0.43025E+02   -0.41784E+02 12760   0.134E+02
DAV:   6    -0.692667687528E+03   -0.71198E+01   -0.68242E+01 12600   0.331E+01    0.699E+01
DAV:   7    -0.535978320026E+03    0.15669E+03   -0.32190E+01 11680   0.415E+01    0.594E+01
DAV:   8    -0.476718467737E+03    0.59260E+02   -0.19195E+02 12504   0.101E+02    0.365E+01
DAV:   9    -0.480427410306E+03   -0.37089E+01   -0.53251E+01 12424   0.818E+01    0.325E+01
DAV:  10    -0.478938461702E+03    0.14889E+01   -0.61996E+00 12832   0.130E+01    0.301E+01
DAV:  11    -0.475571024776E+03    0.33674E+01   -0.15927E+01 12800   0.267E+01    0.228E+01
DAV:  12    -0.477232218305E+03   -0.16612E+01   -0.92901E+00 12856   0.232E+01    0.208E+01
DAV:  13    -0.477976393548E+03   -0.74418E+00   -0.17975E+00 12808   0.131E+01    0.172E+01
DAV:  14    -0.477523022082E+03    0.45337E+00   -0.28010E+00 12632   0.136E+01    0.130E+01
DAV:  15    -0.477606342729E+03   -0.83321E-01   -0.74799E-01 12120   0.125E+01    0.946E+00
DAV:  16    -0.478110340988E+03   -0.50400E+00   -0.70750E-01 12528   0.111E+01    0.534E+00
DAV:  17    -0.478224310979E+03   -0.11397E+00   -0.77002E-01 12720   0.754E+00    0.359E+00
DAV:  18    -0.478069734762E+03    0.15458E+00   -0.23693E-01 12544   0.438E+00    0.251E+00
DAV:  19    -0.478041084081E+03    0.28651E-01   -0.14161E-01 12776   0.241E+00    0.198E+00
DAV:  20    -0.478021606203E+03    0.19478E-01   -0.36746E-02 12928   0.180E+00    0.143E+00
DAV:  21    -0.478015611780E+03    0.59944E-02   -0.75492E-02 12624   0.227E+00    0.850E-01
DAV:  22    -0.478019770623E+03   -0.41588E-02   -0.16907E-02 12584   0.108E+00    0.751E-01
DAV:  23    -0.478025393433E+03   -0.56228E-02   -0.79360E-03 12624   0.748E-01    0.635E-01
DAV:  24    -0.478030347160E+03   -0.49537E-02   -0.52470E-03 12656   0.502E-01    0.610E-01
DAV:  25    -0.478032993827E+03   -0.26467E-02   -0.11228E-03 12640   0.358E-01    0.579E-01
DAV:  26    -0.478042636121E+03   -0.96423E-02   -0.61737E-03 12288   0.822E-01    0.540E-01
DAV:  27    -0.478044330520E+03   -0.16944E-02   -0.19571E-03 12544   0.268E-01    0.531E-01
DAV:  28    -0.478047749585E+03   -0.34191E-02   -0.10931E-03 11568   0.384E-01    0.503E-01
DAV:  29    -0.478063204302E+03   -0.15455E-01   -0.20783E-02 12544   0.166E+00    0.485E-01
DAV:  30    -0.478064412592E+03   -0.12083E-02   -0.46516E-03 12200   0.451E-01    0.464E-01
DAV:  31    -0.478070774164E+03   -0.63616E-02   -0.58985E-03 12488   0.807E-01    0.432E-01
DAV:  32    -0.478078188918E+03   -0.74148E-02   -0.10412E-02 12504   0.986E-01    0.419E-01
DAV:  33    -0.478082531530E+03   -0.43426E-02   -0.57514E-03 12464   0.863E-01    0.398E-01
DAV:  34    -0.478085292822E+03   -0.27613E-02   -0.33592E-03 12752   0.489E-01    0.334E-01
DAV:  35    -0.478089469809E+03   -0.41770E-02   -0.60260E-03 12352   0.919E-01    0.306E-01
DAV:  36    -0.478089707502E+03   -0.23769E-03   -0.18795E-03 12304   0.322E-01    0.259E-01
DAV:  37    -0.478091739242E+03   -0.20317E-02   -0.19030E-03 12352   0.478E-01    0.245E-01
DAV:  38    -0.478094188262E+03   -0.24490E-02   -0.25806E-03 12480   0.527E-01    0.216E-01
DAV:  39    -0.478094988036E+03   -0.79977E-03   -0.84372E-04 12440   0.230E-01    0.210E-01
DAV:  40    -0.478095200487E+03   -0.21245E-03   -0.86882E-05  7224   0.948E-02    0.199E-01
DAV:  41    -0.478098034939E+03   -0.28345E-02   -0.67411E-03 12464   0.947E-01    0.155E-01
DAV:  42    -0.478099738034E+03   -0.17031E-02   -0.86682E-03 12392   0.919E-01    0.155E-01
DAV:  43    -0.478099644967E+03    0.93067E-04   -0.22636E-03 12280   0.504E-01    0.119E-01
DAV:  44    -0.478100285465E+03   -0.64050E-03   -0.61069E-04  9280   0.354E-01    0.118E-01
DAV:  45    -0.478101183444E+03   -0.89798E-03   -0.43558E-03 12416   0.697E-01    0.919E-02
DAV:  46    -0.478101268198E+03   -0.84754E-04   -0.82543E-04 12136   0.195E-01    0.978E-02
DAV:  47    -0.478101568187E+03   -0.29999E-03   -0.66555E-04  8264   0.316E-01    0.807E-02
DAV:  48    -0.478101756065E+03   -0.18788E-03   -0.12593E-03 12256   0.298E-01    0.706E-02
DAV:  49    -0.478101825158E+03   -0.69093E-04   -0.23657E-04  7416   0.150E-01    0.661E-02
DAV:  50    -0.478101825338E+03   -0.18021E-06   -0.21387E-04 10752   0.963E-02    0.683E-02
DAV:  51    -0.478101887089E+03   -0.61751E-04   -0.26087E-04  7376   0.206E-01    0.464E-02
DAV:  52    -0.478101915446E+03   -0.28357E-04   -0.89352E-05  6920   0.147E-01    0.451E-02
DAV:  53    -0.478101965593E+03   -0.50146E-04   -0.35988E-05  5256   0.903E-02    0.245E-02
DAV:  54    -0.478101980132E+03   -0.14539E-04   -0.82710E-05  7592   0.574E-02    0.225E-02
DAV:  55    -0.478101984719E+03   -0.45867E-05   -0.13513E-05  4584   0.420E-02
   1 F= -.47810198E+03 E0= -.47810198E+03  d E =-.168337E-63  mag=     0.0000
```

Its density was then held while many empty bands were found on other meshes. ε₂ is the sum of the squared dipoles of all the vertical transitions at each energy, broadened by Gaussians of 0.1 eV, since tetrahedra need too much memory in so large a cell. This treats electrons and holes as independent, so it has no excitons, no local fields and no transitions that need a phonon. These are the optical run's main settings.

```
ENCUT = 600
NBANDS = 333
ISMEAR = 0
SIGMA = 0.1
ISPIN = 2
LDAU = True
LDAUL = -1 -1 -1 2
LDAUU = 0.0 0.0 0.0 1.9
METAGGA = R2SCAN
LUSE_VDW = True
BPARAM = 11.95
CPARAM = 0.0093
ICHARG = 11
LOPTICS = True
OMEGAMAX = 120
NEDOS = 12001
CSHIFT = 1e-06
```

#### Convergence

On the 2×2×2 mesh VASP's real part begins with the static tensor:

```
  frequency dependent      REAL DIELECTRIC FUNCTION (independent particle, no local field effects) density-density
     E(ev)        X           Y           Z
    0.000000    7.844940    5.320409    7.022501
```

On the 3×3×3 mesh VASP's real part begins with the static tensor:

```
  frequency dependent      REAL DIELECTRIC FUNCTION (independent particle, no local field effects) density-density
     E(ev)        X           Y           Z
    0.000000    7.796176    5.303146    7.001220
```

| Mesh | Distinct points | Bands | Complete to (eV) | Least direct gap (eV) | ε₁(0) along x | Along y | Along z | Mean |
| --- | --- | --- | --- | --- | --- | --- | --- | --- |
| 2×2×2 | 8 | 336 | 21.35 | 1.085 | 7.837 | 5.319 | 7.018 | 6.725 |
| 3×3×3 | 14 | 336 | 21.4 | 1.085 | 7.790 | 5.301 | 6.997 | 6.696 |

A run is complete up to its top band's lowest level, measured from the valence top. VASP rounds the number of bands up to suit its processors, so two meshes can have unlike numbers. The finer mesh is the one used from here on. As a check, the static limit was also summed directly from the dipoles at the mesh's points, as ε = 1 + (8π e²/V) Σ w r²/ΔE, where r² is the squared dipole as a mean over x, y and z, with e² = 14.400 eV Å, V = 589.64 Å³ and w each point's weight with its spins. That gives 6.696, against 6.700 from VASP. Up to 19 eV, where both runs are complete, this sum is 6.507 on the coarser mesh and 6.478 on the finer. The table shows how this sum and the oscillator strengths build up with the transitions' energy.

| Up to (eV) | ε₁(0) so far | Electrons' worth of strength |
| --- | --- | --- |
| 2 | 2.334 | 1.48 |
| 3 | 3.050 | 3.43 |
| 4 | 3.717 | 6.85 |
| 5 | 4.204 | 11.02 |
| 6 | 4.563 | 15.66 |
| 7 | 4.883 | 21.44 |
| 8 | 5.175 | 28.45 |
| 9 | 5.454 | 37.07 |
| 10 | 5.695 | 46.33 |
| 12 | 6.012 | 62.57 |
| 14 | 6.216 | 77.09 |
| 16 | 6.334 | 88.36 |
| 18 | 6.433 | 100.66 |
| 20 | 6.519 | 113.89 |
| 22 | 6.587 | 126.66 |
| 24 | 6.631 | 136.54 |
| 26 | 6.652 | 142.14 |
| 28 | 6.660 | 144.54 |
| 30 | 6.662 | 145.33 |
| all | 6.696 | 171.94 |

A complete set of bands would give about the cell's 320 electrons, so 148 are missing, all in transitions above 21.4 eV. One electron's strength at the energy ΔE adds (4π e² ħ²/mV)/ΔE² = 2.34 eV²/ΔE² to the static permittivity. So the permittivity here is too low, by at most 148 × 2.34/21.4² = 0.76, and by less as far as those transitions lie higher.

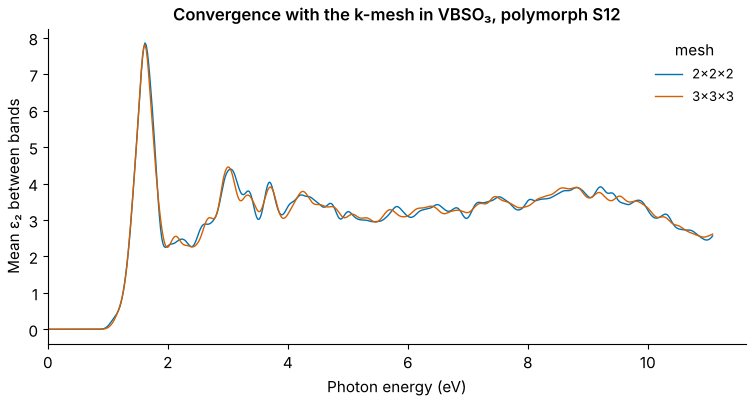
The mean ε₂ of transitions between bands on each k-mesh, as calculated, with no shift and no further smoothing.

#### The gap

The band edges were sought on the finer mesh and in a further run at the held density, at Γ and at the points where the band edges lay without a U. These are VASP's levels in eV round the gap, where the edges and the least direct gap lie. The two spins have the same levels, so either stands for both.

```
 spin component 1
 k-point     1 :       0.0000    0.0000    0.0000
  band No.  band energies     occupation
    159       4.0151      1.00000
    160       4.2921      1.00000
    161       5.3774      0.00000
    162       5.4572      0.00000
 spin component 1
 k-point     3 :       0.0000    0.3333    0.0000
  band No.  band energies     occupation
    159       4.0333      1.00000
    160       4.2829      1.00000
    161       5.3700      0.00000
    162       5.4728      0.00000
```

So r²SCAN+rVV10+U has the valence top at Γ and the conduction bottom at (0, 0.333, 0), and its gap is 5.3700 − 4.2921 = 1.078 eV. The least direct gap is 1.085 eV, at Γ.

A semilocal functional tends to make gaps too narrow, so the levels were calculated again in the hybrid HSE06, with no U. A gap needs fewer k-points than a spectrum does. It was run at 500 eV on a 2×2×2 mesh, with the points where the band edges lay without a U added at no weight where the mesh lacks them. r²SCAN+U was run first with the same settings and no rVV10, to give the starting orbitals and a gap to compare with.

```
 spin component 1
 k-point     1 :       0.0000    0.0000    0.0000
  band No.  band energies     occupation
    159       4.0223      1.00000
    160       4.3006      1.00000
    161       5.3888      0.00000
    162       5.4703      0.00000
 spin component 1
 k-point     3 :       0.0000    0.5000    0.0000
  band No.  band energies     occupation
    159       4.0426      1.00000
    160       4.2883      1.00000
    161       5.3826      0.00000
    162       5.4872      0.00000
```

Its gap is 5.3826 − 4.3006 = 1.082 eV, and its least direct gap among these few points 1.088 eV. The hybrid then took these settings and cycles.

```
ENCUT = 500
NBANDS = 192
ISPIN = 2
GGA = PE
LHFCALC = True
HFSCREEN = 0.20787
PRECFOCK = Fast
```

```
       N       E                     dE             d eps       ncg     rms          rms(c)
DAV:   1    -0.470626310131E+03   -0.47063E+03   -0.52570E+00 11824   0.195E+01    0.229E+00
DAV:   2    -0.470690174089E+03   -0.63864E-01   -0.51200E-01 14632   0.594E+00    0.186E+00
DAV:   3    -0.470681969028E+03    0.82051E-02   -0.10132E-01 14824   0.244E+00    0.144E+00
DAV:   4    -0.470680627178E+03    0.13419E-02   -0.27980E-02 14560   0.112E+00    0.106E+00
DAV:   5    -0.470679484600E+03    0.11426E-02   -0.48407E-03  8504   0.568E-01    0.807E-01
DAV:   6    -0.470678819012E+03    0.66559E-03   -0.32182E-03  7248   0.484E-01    0.618E-01
DAV:   7    -0.470678414846E+03    0.40417E-03   -0.18866E-03  6432   0.445E-01
   1 F= -.47067841E+03 E0= -.47067841E+03  d E =-.550102E-49  mag=     0.0000
```

These are its levels at every point that was run, in spin 1.

```
 spin component 1
 k-point     1 :       0.0000    0.0000    0.0000
  band No.  band energies     occupation
    159       3.5032      1.00000
    160       3.8522      1.00000
    161       5.7106      0.00000
    162       5.8245      0.00000
 k-point     2 :       0.5000    0.0000    0.0000
  band No.  band energies     occupation
    159       3.4396      1.00000
    160       3.6787      1.00000
    161       5.7467      0.00000
    162       5.8667      0.00000
 k-point     3 :       0.0000    0.5000    0.0000
  band No.  band energies     occupation
    159       3.5096      1.00000
    160       3.8256      1.00000
    161       5.7181      0.00000
    162       5.8252      0.00000
 k-point     4 :       0.5000    0.5000    0.0000
  band No.  band energies     occupation
    159       3.5481      1.00000
    160       3.6452      1.00000
    161       5.7987      0.00000
    162       5.8441      0.00000
 k-point     5 :       0.0000    0.0000    0.5000
  band No.  band energies     occupation
    159       3.5002      1.00000
    160       3.6344      1.00000
    161       5.7267      0.00000
    162       5.8434      0.00000
 k-point     6 :       0.5000    0.0000    0.5000
  band No.  band energies     occupation
    159       3.5054      1.00000
    160       3.8122      1.00000
    161       5.7302      0.00000
    162       5.8787      0.00000
 k-point     7 :       0.0000    0.5000    0.5000
  band No.  band energies     occupation
    159       3.4950      1.00000
    160       3.6829      1.00000
    161       5.7376      0.00000
    162       5.8465      0.00000
 k-point     8 :       0.5000    0.5000    0.5000
  band No.  band energies     occupation
    159       3.5438      1.00000
    160       3.8195      1.00000
    161       5.7769      0.00000
    162       5.8542      0.00000
 k-point     9 :       0.5000    0.0000    0.3333
  band No.  band energies     occupation
    159       3.5081      1.00000
    160       3.7788      1.00000
    161       5.7340      0.00000
    162       5.8768      0.00000
 k-point    10 :       0.0000    0.3333    0.0000
  band No.  band energies     occupation
    159       3.5086      1.00000
    160       3.8316      1.00000
    161       5.7147      0.00000
    162       5.8266      0.00000
```

The valence top lies at Γ and the conduction bottom at Γ, so the gap is 5.7106 − 3.8522 = 1.858 eV. Among these points the least direct gap is 1.858 eV, at Γ. At the same settings the hybrid thus changes the gap by +0.776 eV. Those settings, with no rVV10, a lower cutoff and fewer points, take the gap from r²SCAN+rVV10+U's 1.078 to 1.082 eV, which no error bar here covers. Against the gap of the spectrum's own bands, HSE06's lies 1.8584 − 1.0779 = 0.7805 eV higher. Moving all their empty levels up by that puts their least direct gap at 1.085 + 0.780 = 1.87 eV.

For an error bar both were run again on a 2×1×1 mesh. First r²SCAN+U, then HSE06:

```
 spin component 1
 k-point     1 :       0.0000    0.0000    0.0000
  band No.  band energies     occupation
    159       4.0234      1.00000
    160       4.2964      1.00000
    161       5.4009      0.00000
    162       5.4824      0.00000
 spin component 1
 k-point     4 :       0.0000    0.3333    0.0000
  band No.  band energies     occupation
    159       4.0425      1.00000
    160       4.2887      1.00000
    161       5.3958      0.00000
    162       5.4948      0.00000
```

```
 spin component 1
 k-point     1 :       0.0000    0.0000    0.0000
  band No.  band energies     occupation
    159       3.5025      1.00000
    160       3.8308      1.00000
    161       5.7279      0.00000
    162       5.8424      0.00000
 spin component 2
 k-point     1 :       0.0000    0.0000    0.0000
  band No.  band energies     occupation
    159       3.5025      1.00000
    160       3.8308      1.00000
    161       5.7278      0.00000
    162       5.8424      0.00000
```

Here the gaps are 5.3958 − 4.2964 = 1.099 eV and 5.7278 − 3.8308 = 1.897 eV, so the hybrid's change is +0.798 eV. HSE06's gaps on the two meshes differ by |1.8584 − 1.8970| = 0.0386 eV.

Spin–orbit coupling was left out, since without a U no p, d or f shell of arsenic or a heavier element makes up 5% of either band edge.

#### Which transitions are allowed

A transition's oscillator strength along an axis is f = ΔE |r|² / (ħ²/2m), with r the dipole between its two states, read from VASP's file WAVEDER. It is added up over degenerate levels, for one spin. ħ²/2m is 3.810 eV Å². Here and below, physical constants are CODATA's. V1 is the highest filled band and C1 the lowest empty one. Here a transition counts as allowed if f reaches 0.05 along some axis, as forbidden if it stays under 0.001, and as weak in between. These are the lowest at the points of the further run, among those from at most the 11 highest filled bands to at most the 7 lowest empty ones, with r²SCAN+rVV10+U's own energies.

At Γ:

| ΔE (eV) | From | To | r² along x, y, z (Å²) | f along x | f along y | f along z | Kind |
| --- | --- | --- | --- | --- | --- | --- | --- |
| 1.085 | V1 (S p 51%, V d 30% and O p 11%) | C1 (V d 79% and O p 16%) | 0.1686, 0.0272, 0.0132 | 0.0480 | 0.0077 | 0.0038 | weak |
| 1.165 | V1 (S p 51%, V d 30% and O p 11%) | C2 (V d 84% and O p 11%) | 0.0152, 0.0016, 0.0001 | 0.0046 | 0.0005 | 0.0000 | weak |
| 1.244 | V1 (S p 51%, V d 30% and O p 11%) | C3 (V d 72% and O p 23%) | 0.0000, 0.0425, 0.1674 | 0.0000 | 0.0139 | 0.0546 | allowed |
| 1.317 | V1 (S p 51%, V d 30% and O p 11%) | C4 (V d 75% and O p 21%) | 0.3158, 0.0063, 0.0008 | 0.1092 | 0.0022 | 0.0003 | allowed |
| 1.362 | V2 (V d 73% and O p 16%) | C1 (V d 79% and O p 16%) | 0.1616, 0.0139, 0.0022 | 0.0578 | 0.0050 | 0.0008 | allowed |
| 1.414 | V3 (V d 83%) | C1 (V d 79% and O p 16%) | 0.0754, 0.0030, 0.0469 | 0.0280 | 0.0011 | 0.0174 | weak |
| 1.442 | V2 (V d 73% and O p 16%) | C2 (V d 84% and O p 11%) | 0.0100, 0.0011, 0.0007 | 0.0038 | 0.0004 | 0.0003 | weak |
| 1.461 | V4 (V d 68% and O p 20%) | C1 (V d 79% and O p 16%) | 0.6671, 0.0165, 0.1895 | 0.2558 | 0.0063 | 0.0727 | allowed |
| 1.494 | V3 (V d 83%) | C2 (V d 84% and O p 11%) | 0.0241, 0.0123, 0.0491 | 0.0095 | 0.0048 | 0.0193 | weak |
| 1.521 | V2 (V d 73% and O p 16%) | C3 (V d 72% and O p 23%) | 0.2440, 0.0664, 0.1065 | 0.0974 | 0.0265 | 0.0425 | allowed |

At (0.5, 0, 0.333):

| ΔE (eV) | From | To | r² along x, y, z (Å²) | f along x | f along y | f along z | Kind |
| --- | --- | --- | --- | --- | --- | --- | --- |
| 1.196 | V1 (S p 46% and V d 38%) | C1 (V d 75% and O p 20%) | 0.0116, 0.0451, 0.0724 | 0.0036 | 0.0141 | 0.0227 | weak |
| 1.284 | V1 (S p 46% and V d 38%) | C2 (V d 80% and O p 17%) | 0.0024, 0.0211, 0.0022 | 0.0008 | 0.0071 | 0.0007 | weak |
| 1.333 | V1 (S p 46% and V d 38%) | C3 (V d 74% and O p 21%) | 0.0167, 0.0876, 0.1287 | 0.0058 | 0.0306 | 0.0450 | weak |
| 1.413 | V1 (S p 46% and V d 38%) | C4 (V d 75% and O p 21%) | 0.0084, 0.0008, 0.0137 | 0.0031 | 0.0003 | 0.0051 | weak |
| 1.424 | V2 (V d 75% and O p 12%) | C1 (V d 75% and O p 20%) | 0.0030, 0.0435, 0.0090 | 0.0011 | 0.0163 | 0.0034 | weak |
| 1.480 | V3 (V d 81% and O p 13%) | C1 (V d 75% and O p 20%) | 0.2136, 0.0080, 0.1222 | 0.0830 | 0.0031 | 0.0475 | allowed |
| 1.512 | V4 (V d 72% and O p 14%) | C1 (V d 75% and O p 20%) | 0.0946, 0.0366, 0.0194 | 0.0375 | 0.0145 | 0.0077 | weak |
| 1.513 | V2 (V d 75% and O p 12%) | C2 (V d 80% and O p 17%) | 0.0593, 0.0128, 0.0123 | 0.0236 | 0.0051 | 0.0049 | weak |
| 1.561 | V2 (V d 75% and O p 12%) | C3 (V d 74% and O p 21%) | 0.1739, 0.0002, 0.1018 | 0.0712 | 0.0001 | 0.0417 | allowed |
| 1.569 | V3 (V d 81% and O p 13%) | C2 (V d 80% and O p 17%) | 0.1304, 0.0195, 0.0754 | 0.0537 | 0.0080 | 0.0310 | allowed |

At (0, 0.333, 0):

| ΔE (eV) | From | To | r² along x, y, z (Å²) | f along x | f along y | f along z | Kind |
| --- | --- | --- | --- | --- | --- | --- | --- |
| 1.087 | V1 (S p 46% and V d 36%) | C1 (V d 80% and O p 15%) | 0.0479, 0.0525, 0.0214 | 0.0137 | 0.0150 | 0.0061 | weak |
| 1.190 | V1 (S p 46% and V d 36%) | C2 (V d 83% and O p 13%) | 0.0065, 0.0085, 0.0162 | 0.0021 | 0.0027 | 0.0051 | weak |
| 1.259 | V1 (S p 46% and V d 36%) | C3 (V d 76% and O p 19%) | 0.0045, 0.0198, 0.1038 | 0.0015 | 0.0066 | 0.0343 | weak |
| 1.331 | V1 (S p 46% and V d 36%) | C4 (V d 73% and O p 23%) | 0.4631, 0.0018, 0.0330 | 0.1618 | 0.0006 | 0.0115 | allowed |
| 1.337 | V2 (V d 72% and O p 19%) | C1 (V d 80% and O p 15%) | 0.2121, 0.0139, 0.0265 | 0.0744 | 0.0049 | 0.0093 | allowed |
| 1.404 | V3 (V d 79% and O p 10%) | C1 (V d 80% and O p 15%) | 0.1009, 0.0341, 0.0050 | 0.0372 | 0.0126 | 0.0019 | weak |
| 1.440 | V2 (V d 72% and O p 19%) | C2 (V d 83% and O p 13%) | 0.2564, 0.0226, 0.0241 | 0.0969 | 0.0085 | 0.0091 | allowed |
| 1.506 | V3 (V d 79% and O p 10%) | C2 (V d 83% and O p 13%) | 0.0418, 0.0017, 0.0542 | 0.0165 | 0.0007 | 0.0214 | weak |
| 1.509 | V2 (V d 72% and O p 19%) | C3 (V d 76% and O p 19%) | 0.0286, 0.0941, 0.0363 | 0.0113 | 0.0373 | 0.0144 | weak |
| 1.512 | V4 (V d 76% and O p 13%) | C1 (V d 80% and O p 15%) | 0.1212, 0.0087, 0.0873 | 0.0481 | 0.0034 | 0.0347 | weak |

The lowest transition, at Γ, goes from S p 51%, V d 30% and O p 11% to V d 79% and O p 16%. It is weak, with f = 0.048 along x. The lowest allowed one at the points listed lies 0.159 eV higher, at Γ.

#### The spectrum

These are rows of VASP's imaginary part, every 0.1 eV and then every 0.5, on the 3×3×3 mesh, from just under the gap, before any shift.

```
  frequency dependent IMAGINARY DIELECTRIC FUNCTION (independent particle, no local field effects) density-density
     E(ev)      X         Y         Z
    0.800000    0.000031    0.000015    0.000007
    0.900000    0.003507    0.001864    0.001009
    1.000000    0.060502    0.040383    0.031523
    1.100000    0.234509    0.229580    0.258924
    1.200000    0.647851    0.528265    0.726995
    1.300000    2.546267    0.775571    1.210731
    1.400000    6.461236    1.073653    2.417664
    1.500000   10.253163    1.424013    5.074827
    1.600000   13.889978    1.311055    8.018530
    1.700000   11.540765    0.945840    7.366535
    1.800000    6.594856    0.793255    5.628083
    1.900000    3.646438    0.846849    3.768084
    2.000000    2.563452    1.211472    2.919400
    2.100000    2.400694    1.645703    3.543580
    2.200000    2.297899    2.261730    2.751378
    2.300000    2.432108    2.679314    1.810111
    2.400000    2.487868    2.370584    1.953285
    2.500000    2.409634    2.071798    2.693750
    2.600000    2.647071    2.139436    3.638826
    2.700000    3.020162    2.537179    3.604948
    2.800000    3.128089    2.699403    3.323255
    2.900000    3.869684    2.540939    5.156240
    3.000000    4.771110    2.542264    6.127869
    3.100000    4.734845    2.391097    5.254374
    3.200000    3.949489    2.498460    4.199949
    3.300000    3.732867    2.869093    4.346603
    3.400000    4.011987    2.976117    3.743778
    3.500000    4.236158    2.867818    2.603862
    3.600000    5.041300    3.265792    2.172434
    3.700000    5.831218    3.910105    1.981963
    3.800000    4.849405    3.787615    1.941416
    3.900000    3.585815    3.582288    2.054429
    4.000000    3.209491    3.778411    2.438332
    4.100000    3.160177    4.242096    2.939346
    4.200000    3.450237    4.368456    3.355848
    4.300000    3.591542    4.136538    3.443327
    4.400000    3.182917    4.020501    3.302785
    4.500000    2.806781    4.124238    3.328843
    4.600000    2.787627    3.979811    3.378003
    4.700000    2.642672    3.948229    3.497041
    4.800000    2.595448    3.786961    3.589855
    4.900000    2.640400    3.223812    3.435432
    5.000000    2.590713    3.320102    3.364271
    5.100000    2.470306    3.518098    3.439351
    5.200000    2.354128    3.323281    3.499311
    5.300000    2.391258    3.335135    3.482306
    5.400000    2.343303    3.333162    3.275381
    5.500000    2.420233    3.262861    3.158463
    5.600000    2.693442    3.362389    3.342983
    5.700000    2.870019    3.322849    3.654664
    5.800000    2.828924    3.213512    3.548094
    5.900000    2.668391    3.095184    3.517600
    6.000000    2.676114    3.056852    3.609629
    6.100000    2.884512    3.169577    3.662179
    6.200000    3.070987    3.042470    3.864388
    6.300000    3.113489    2.845840    4.086648
    6.400000    3.128538    2.839646    4.159612
    6.500000    3.053231    2.655479    4.162495
    6.600000    3.051305    2.440454    4.030205
    6.700000    3.224748    2.462972    3.933179
    6.800000    3.229636    2.598440    3.965175
    6.900000    3.141492    2.742574    3.859067
    7.000000    3.119586    2.829803    3.643911
    7.100000    3.266050    2.925047    3.819938
    7.200000    3.503161    2.915012    3.921505
    7.300000    3.650590    2.859158    3.807256
    7.400000    3.997463    2.780909    3.989590
    7.500000    4.104198    2.717202    4.032420
    7.600000    4.017396    2.730167    3.809610
    7.700000    4.136974    2.629930    3.604446
    7.800000    4.063939    2.448527    3.574635
    7.900000    4.052632    2.451315    3.485623
    8.000000    4.238901    2.485290    3.470136
    8.100000    4.425202    2.529992    3.564743
    8.200000    4.536813    2.542413    3.694141
    8.300000    4.653846    2.596749    3.696810
    8.400000    4.764901    2.570951    3.743559
    8.500000    4.849704    2.541530    4.058766
    8.600000    4.851450    2.582595    4.237043
    8.700000    4.779981    2.480703    4.352695
    8.800000    4.767053    2.383641    4.523964
    8.900000    4.507694    2.332687    4.488492
    9.000000    4.265143    2.318295    4.257437
    9.100000    4.397820    2.186597    4.412332
    9.200000    4.480941    2.074252    4.698399
    9.300000    4.299025    2.062069    4.482532
    9.400000    4.270393    2.161732    4.158106
    9.500000    4.635258    2.143827    4.141697
    9.600000    4.518760    2.134864    4.120583
    9.700000    4.267169    2.146606    4.080566
    9.800000    4.392523    2.216007    3.918230
    9.900000    4.373260    2.187766    3.775408
   10.000000    4.009978    2.280353    3.720434
   10.100000    3.502556    2.423028    3.462501
   10.200000    3.273079    2.625829    3.323710
   10.300000    3.272210    2.676769    3.231773
   10.400000    3.136095    2.546666    3.050511
   10.500000    3.125396    2.469744    2.940837
   10.600000    3.140540    2.408147    2.718003
   10.700000    3.018059    2.390354    2.566045
   10.800000    2.858072    2.449008    2.494495
   10.900000    2.571365    2.586167    2.448932
   11.000000    2.416899    2.654127    2.563574
   11.500000    2.294768    2.967412    2.296999
   12.000000    1.939574    3.444415    2.211141
   12.500000    1.937158    3.249086    1.938173
   13.000000    1.558598    2.695570    1.818246
   13.500000    1.552348    2.191194    1.444399
   14.000000    1.543362    1.678620    1.294551
   14.500000    1.442668    1.545916    1.357879
   15.000000    1.330734    1.341238    1.228751
   15.500000    1.338495    1.421839    1.319773
   16.000000    1.307163    1.402045    1.385002
   16.500000    1.313943    1.210548    1.462255
   17.000000    1.297450    1.292011    1.580186
   17.500000    1.522348    0.906285    1.545526
   18.000000    1.516248    0.917013    1.576071
   18.500000    1.501049    0.831054    1.559276
   19.000000    1.509296    0.880450    1.437607
   19.500000    1.475305    0.948129    1.432163
   20.000000    1.410729    0.935941    1.364856
   20.500000    1.304641    1.238479    1.328771
   21.000000    1.212946    0.902894    1.157574
```

Every transition under 30 eV was moved up by the 0.780 eV that brings the gap to HSE06's, with its dipole kept, and ε₁ was found again. That takes the mean static permittivity from 6.70 to 5.69, with principal values from 4.36 to 7.39.

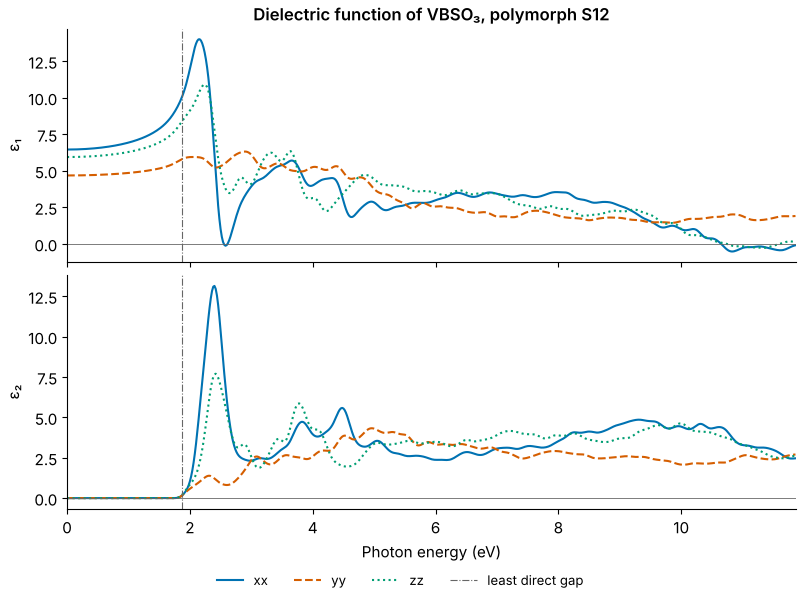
The real (top) and imaginary (bottom) diagonal parts of the dielectric tensor from independent transitions in r²SCAN+rVV10+U, moved up by 0.78 eV to HSE06's gap, smoothed by 0.05 eV.

The table gives the tensor that results, in the axes above, each value as a mean over 0.02 eV. The complex index is n + ik = √ε, the absorption coefficient is α = 4πk/λ, and the reflectance face on is |(√ε − 1)/(√ε + 1)|². In the table n, k and α are those of the mean of the tensor's diagonal, and R is the mean over its three principal polarisations.

| Energy (eV) | ε₁ xx | ε₁ yy | ε₁ zz | ε₁ xy | ε₁ xz | ε₁ yz | ε₂ xx | ε₂ yy | ε₂ zz | ε₂ xy | ε₂ xz | ε₂ yz | n | k | α (1/µm) | R (%) |
| --- | --- | --- | --- | --- | --- | --- | --- | --- | --- | --- | --- | --- | --- | --- | --- | --- |
| 0.0 | 6.45 | 4.68 | 5.94 | -0.43 | -1.15 | -0.22 | 0.00 | 0.00 | 0.00 | 0.00 | 0.00 | 0.00 | 2.385 | 0.000 | 0.00 | 16.5 |
| 0.5 | 6.56 | 4.72 | 6.02 | -0.44 | -1.20 | -0.23 | 0.00 | 0.00 | 0.00 | 0.00 | 0.00 | 0.00 | 2.401 | 0.000 | 0.00 | 16.7 |
| 0.9 | 6.82 | 4.81 | 6.21 | -0.46 | -1.31 | -0.25 | 0.00 | 0.00 | 0.00 | 0.00 | 0.00 | 0.00 | 2.439 | 0.000 | 0.00 | 17.2 |
| 1.0 | 6.93 | 4.85 | 6.28 | -0.47 | -1.36 | -0.25 | 0.00 | 0.00 | 0.00 | 0.00 | 0.00 | 0.00 | 2.454 | 0.000 | 0.00 | 17.4 |
| 1.1 | 7.05 | 4.89 | 6.37 | -0.47 | -1.41 | -0.26 | 0.00 | 0.00 | 0.00 | 0.00 | 0.00 | 0.00 | 2.471 | 0.000 | 0.00 | 17.6 |
| 1.2 | 7.20 | 4.94 | 6.47 | -0.48 | -1.48 | -0.27 | 0.00 | 0.00 | 0.00 | 0.00 | 0.00 | 0.00 | 2.491 | 0.000 | 0.00 | 17.8 |
| 1.3 | 7.37 | 5.00 | 6.60 | -0.49 | -1.56 | -0.28 | 0.00 | 0.00 | 0.00 | 0.00 | 0.00 | 0.00 | 2.514 | 0.000 | 0.00 | 18.1 |
| 1.4 | 7.59 | 5.07 | 6.75 | -0.50 | -1.66 | -0.30 | 0.00 | 0.00 | 0.00 | 0.00 | 0.00 | 0.00 | 2.543 | 0.000 | 0.00 | 18.5 |
| 1.5 | 7.86 | 5.15 | 6.93 | -0.51 | -1.79 | -0.31 | 0.00 | 0.00 | 0.00 | 0.00 | 0.00 | 0.00 | 2.578 | 0.000 | 0.00 | 18.9 |
| 1.6 | 8.21 | 5.26 | 7.16 | -0.52 | -1.95 | -0.34 | 0.00 | 0.00 | 0.00 | 0.00 | 0.00 | 0.00 | 2.622 | 0.000 | 0.00 | 19.5 |
| 1.7 | 8.69 | 5.41 | 7.48 | -0.51 | -2.17 | -0.37 | 0.00 | 0.00 | 0.00 | 0.00 | 0.00 | 0.00 | 2.681 | 0.000 | 0.00 | 20.2 |
| 1.8 | 9.36 | 5.63 | 7.94 | -0.51 | -2.48 | -0.43 | 0.00 | 0.00 | 0.00 | 0.00 | 0.00 | 0.00 | 2.765 | 0.000 | 0.00 | 21.2 |
| 1.9 | 10.30 | 5.87 | 8.57 | -0.59 | -2.93 | -0.42 | 0.27 | 0.28 | 0.34 | 0.13 | -0.03 | -0.12 | 2.872 | 0.052 | 0.99 | 22.4 |
| 2.0 | 11.91 | 5.94 | 9.08 | -0.75 | -3.83 | -0.33 | 0.81 | 0.59 | 0.84 | 0.09 | -0.16 | -0.06 | 2.999 | 0.125 | 2.53 | 23.6 |
| 2.1 | 13.96 | 5.95 | 9.83 | -0.74 | -5.23 | -0.49 | 3.14 | 0.84 | 1.34 | -0.08 | -1.17 | 0.11 | 3.161 | 0.281 | 5.97 | 24.9 |
| 2.2 | 13.99 | 5.90 | 10.90 | -0.59 | -6.00 | -0.84 | 7.26 | 1.13 | 2.81 | -0.01 | -3.67 | -0.04 | 3.255 | 0.573 | 12.78 | 26.2 |
| 2.3 | 11.88 | 5.59 | 10.91 | -0.57 | -5.05 | -0.92 | 11.15 | 1.46 | 5.78 | 0.26 | -7.24 | -0.52 | 3.219 | 0.952 | 22.20 | 27.3 |
| 2.4 | 6.07 | 5.17 | 7.68 | -1.19 | 0.06 | -0.52 | 14.03 | 1.22 | 8.15 | 0.56 | -9.77 | -0.80 | 2.858 | 1.365 | 33.20 | 29.1 |
| 2.5 | 0.35 | 5.29 | 4.74 | -1.59 | 4.50 | -0.31 | 10.47 | 0.89 | 6.99 | -0.05 | -6.03 | -0.79 | 2.290 | 1.335 | 33.84 | 30.5 |
| 2.6 | -0.34 | 5.58 | 3.45 | -1.53 | 3.91 | 0.09 | 5.87 | 0.78 | 5.30 | -0.32 | -2.63 | -0.75 | 1.978 | 1.007 | 26.54 | 28.4 |
| 2.7 | 1.05 | 5.98 | 3.51 | -1.70 | 3.01 | 0.23 | 3.33 | 0.91 | 3.47 | -0.67 | -1.54 | -0.21 | 1.984 | 0.648 | 17.73 | 23.8 |
| 2.8 | 2.53 | 6.23 | 4.63 | -1.43 | 2.57 | -0.35 | 2.54 | 1.29 | 3.02 | -1.22 | -0.84 | 0.07 | 2.177 | 0.525 | 14.89 | 18.9 |
| 2.9 | 3.34 | 6.36 | 4.36 | -1.04 | 2.04 | -0.61 | 2.37 | 1.75 | 3.52 | -1.24 | -0.10 | -0.51 | 2.238 | 0.569 | 16.72 | 18.1 |
| 3.0 | 3.95 | 6.16 | 3.91 | -0.97 | 1.15 | -0.16 | 2.28 | 2.40 | 2.50 | -1.35 | 0.23 | -0.68 | 2.228 | 0.538 | 16.34 | 16.6 |
| 3.1 | 4.37 | 5.48 | 4.87 | -0.61 | 0.59 | -0.09 | 2.48 | 2.66 | 1.76 | -1.60 | 0.02 | -0.40 | 2.271 | 0.506 | 15.90 | 17.1 |
| 3.2 | 4.49 | 5.11 | 5.86 | -0.18 | 0.39 | -0.28 | 2.45 | 2.28 | 2.06 | -1.36 | -0.15 | -0.36 | 2.321 | 0.487 | 15.80 | 17.9 |
| 3.3 | 4.90 | 5.27 | 6.30 | -0.19 | 0.26 | -0.38 | 2.42 | 2.04 | 2.82 | -1.08 | -0.16 | -0.45 | 2.397 | 0.506 | 16.92 | 18.8 |
| 3.4 | 5.27 | 5.53 | 6.06 | -0.35 | 0.07 | -0.51 | 2.70 | 2.20 | 3.74 | -1.13 | -0.12 | -0.71 | 2.443 | 0.590 | 20.32 | 20.0 |
| 3.5 | 5.37 | 5.45 | 5.45 | -0.10 | -0.23 | -0.32 | 3.06 | 2.61 | 3.49 | -1.49 | -0.01 | -1.00 | 2.413 | 0.633 | 22.45 | 20.2 |
| 3.6 | 5.61 | 5.07 | 6.43 | 0.53 | -1.16 | -0.06 | 3.24 | 2.68 | 3.64 | -1.19 | -0.20 | -1.14 | 2.473 | 0.644 | 23.48 | 21.2 |
| 3.7 | 5.75 | 4.99 | 6.13 | 0.49 | -1.30 | 0.25 | 4.12 | 2.54 | 5.57 | -0.50 | -1.84 | -1.19 | 2.506 | 0.813 | 30.49 | 22.4 |
| 3.8 | 4.99 | 4.93 | 4.14 | -0.14 | 0.14 | 0.63 | 4.81 | 2.53 | 6.01 | -0.24 | -2.33 | -1.10 | 2.361 | 0.942 | 36.28 | 23.0 |
| 3.9 | 4.00 | 5.02 | 2.98 | -0.49 | 0.90 | 0.86 | 4.56 | 2.37 | 4.90 | -0.72 | -1.68 | -0.69 | 2.193 | 0.899 | 35.54 | 21.9 |
| 4.0 | 3.96 | 5.30 | 3.22 | -0.28 | 0.86 | 0.61 | 3.88 | 2.56 | 4.14 | -1.07 | -1.11 | -0.47 | 2.193 | 0.804 | 32.59 | 20.5 |
| 4.1 | 4.28 | 5.22 | 2.88 | 0.02 | 0.73 | 0.77 | 3.77 | 2.91 | 4.36 | -1.09 | -1.00 | -0.70 | 2.197 | 0.837 | 34.80 | 21.1 |
| 4.2 | 4.46 | 5.02 | 2.12 | 0.12 | 0.82 | 1.09 | 4.06 | 2.97 | 3.52 | -0.93 | -0.96 | -0.28 | 2.132 | 0.825 | 35.10 | 20.5 |
| 4.3 | 4.51 | 5.16 | 2.44 | -0.05 | 0.88 | 0.88 | 4.32 | 2.89 | 2.47 | -0.86 | -0.77 | 0.07 | 2.145 | 0.752 | 32.78 | 18.6 |
| 4.4 | 4.39 | 5.40 | 3.02 | -0.14 | 0.94 | 0.65 | 5.24 | 3.40 | 2.13 | -1.30 | -0.67 | 0.18 | 2.220 | 0.809 | 36.06 | 19.4 |
| 4.5 | 2.90 | 4.89 | 3.47 | 0.54 | 0.94 | 0.50 | 5.78 | 3.97 | 1.95 | -1.66 | -0.30 | 0.14 | 2.141 | 0.911 | 41.54 | 20.5 |
| 4.6 | 1.68 | 4.38 | 3.94 | 1.23 | 0.58 | 0.46 | 4.59 | 3.71 | 1.95 | -1.06 | -0.23 | 0.14 | 2.014 | 0.848 | 39.53 | 20.0 |
| 4.7 | 2.03 | 4.51 | 4.40 | 0.97 | 0.60 | 0.44 | 3.44 | 3.60 | 2.10 | -0.40 | -0.38 | 0.13 | 2.049 | 0.743 | 35.39 | 18.3 |
| 4.8 | 2.51 | 4.59 | 4.73 | 0.69 | 0.66 | 0.42 | 3.19 | 3.88 | 2.55 | -0.34 | -0.24 | 0.24 | 2.124 | 0.755 | 36.73 | 18.5 |
| 4.9 | 2.86 | 4.27 | 4.71 | 0.58 | 0.55 | 0.23 | 3.18 | 4.31 | 3.03 | -0.37 | -0.09 | 0.25 | 2.147 | 0.816 | 40.55 | 19.1 |
| 5.0 | 2.90 | 3.72 | 4.45 | 0.64 | 0.39 | 0.19 | 3.53 | 4.33 | 3.42 | -0.36 | -0.02 | 0.12 | 2.117 | 0.888 | 45.03 | 19.7 |
| 5.1 | 2.44 | 3.44 | 4.06 | 0.60 | 0.17 | 0.25 | 3.55 | 4.10 | 3.42 | -0.21 | -0.06 | 0.06 | 2.034 | 0.907 | 46.89 | 19.3 |
| 5.2 | 2.25 | 3.41 | 4.01 | 0.48 | 0.09 | 0.36 | 3.09 | 4.01 | 3.28 | -0.21 | -0.25 | 0.13 | 1.994 | 0.868 | 45.72 | 18.2 |
| 5.3 | 2.47 | 3.19 | 4.00 | 0.51 | 0.14 | 0.28 | 2.79 | 4.14 | 3.34 | -0.27 | -0.36 | 0.30 | 1.990 | 0.860 | 46.20 | 17.8 |
| 5.4 | 2.57 | 2.91 | 3.97 | 0.58 | 0.19 | 0.11 | 2.77 | 3.95 | 3.39 | -0.16 | -0.42 | 0.24 | 1.971 | 0.855 | 46.82 | 17.7 |
| 5.5 | 2.63 | 2.78 | 3.90 | 0.48 | 0.29 | 0.14 | 2.60 | 3.97 | 3.52 | -0.05 | -0.43 | 0.16 | 1.960 | 0.859 | 47.87 | 17.5 |
| 5.6 | 2.81 | 2.35 | 3.68 | 0.41 | 0.34 | 0.13 | 2.60 | 3.66 | 3.58 | -0.09 | -0.38 | 0.20 | 1.918 | 0.855 | 48.52 | 17.2 |
| 5.7 | 2.81 | 2.59 | 3.55 | 0.45 | 0.36 | 0.07 | 2.63 | 3.19 | 3.40 | -0.08 | -0.30 | 0.14 | 1.907 | 0.806 | 46.59 | 16.3 |
| 5.8 | 2.80 | 2.86 | 3.63 | 0.44 | 0.29 | 0.15 | 2.58 | 3.38 | 3.39 | -0.03 | -0.26 | 0.09 | 1.935 | 0.806 | 47.36 | 16.5 |
| 5.9 | 2.82 | 2.59 | 3.59 | 0.44 | 0.27 | 0.18 | 2.44 | 3.51 | 3.45 | 0.01 | -0.25 | 0.14 | 1.916 | 0.818 | 48.93 | 16.5 |
| 6.0 | 3.00 | 2.54 | 3.50 | 0.41 | 0.19 | 0.21 | 2.36 | 3.28 | 3.51 | 0.11 | -0.26 | 0.17 | 1.910 | 0.798 | 48.54 | 16.1 |
| 6.1 | 3.10 | 2.59 | 3.33 | 0.33 | 0.18 | 0.19 | 2.38 | 3.35 | 3.44 | 0.13 | -0.36 | 0.24 | 1.910 | 0.800 | 49.47 | 16.2 |
| 6.2 | 3.25 | 2.47 | 3.34 | 0.32 | 0.28 | 0.20 | 2.34 | 3.32 | 3.24 | 0.16 | -0.39 | 0.29 | 1.904 | 0.779 | 48.92 | 15.9 |
| 6.3 | 3.47 | 2.48 | 3.56 | 0.24 | 0.32 | 0.13 | 2.47 | 3.28 | 3.19 | 0.23 | -0.32 | 0.41 | 1.939 | 0.768 | 49.06 | 16.1 |
| 6.4 | 3.50 | 2.39 | 3.71 | 0.16 | 0.32 | -0.02 | 2.74 | 3.37 | 3.42 | 0.22 | -0.31 | 0.41 | 1.963 | 0.809 | 52.50 | 17.0 |
| 6.5 | 3.33 | 2.20 | 3.50 | 0.11 | 0.36 | -0.04 | 2.88 | 3.30 | 3.66 | 0.20 | -0.28 | 0.34 | 1.931 | 0.849 | 55.94 | 17.3 |
| 6.6 | 3.19 | 2.14 | 3.36 | 0.11 | 0.35 | -0.05 | 2.80 | 3.18 | 3.50 | 0.19 | -0.16 | 0.38 | 1.894 | 0.834 | 55.80 | 16.6 |
| 6.7 | 3.27 | 2.12 | 3.47 | 0.07 | 0.22 | -0.12 | 2.65 | 3.06 | 3.55 | 0.23 | -0.12 | 0.36 | 1.900 | 0.812 | 55.14 | 16.4 |
| 6.8 | 3.47 | 2.20 | 3.43 | 0.02 | 0.11 | -0.13 | 2.70 | 3.08 | 3.62 | 0.26 | -0.17 | 0.44 | 1.923 | 0.815 | 56.15 | 16.6 |
| 6.9 | 3.54 | 2.04 | 3.47 | -0.11 | 0.05 | -0.35 | 2.93 | 3.19 | 3.70 | 0.30 | -0.33 | 0.49 | 1.932 | 0.847 | 59.25 | 17.4 |
| 7.0 | 3.42 | 1.83 | 3.45 | -0.19 | 0.19 | -0.54 | 3.09 | 2.99 | 3.90 | 0.17 | -0.46 | 0.32 | 1.913 | 0.870 | 61.70 | 17.7 |
| 7.1 | 3.32 | 1.90 | 3.27 | -0.17 | 0.31 | -0.57 | 3.11 | 2.84 | 4.11 | 0.18 | -0.43 | 0.09 | 1.900 | 0.883 | 63.53 | 17.6 |
| 7.2 | 3.24 | 1.83 | 3.02 | -0.28 | 0.39 | -0.49 | 3.13 | 2.81 | 4.17 | 0.18 | -0.40 | -0.10 | 1.873 | 0.900 | 65.68 | 17.7 |
| 7.3 | 3.22 | 1.81 | 2.78 | -0.35 | 0.43 | -0.32 | 3.03 | 2.59 | 4.13 | 0.05 | -0.30 | -0.19 | 1.839 | 0.884 | 65.41 | 17.1 |
| 7.4 | 3.36 | 2.00 | 2.66 | -0.31 | 0.43 | -0.17 | 3.09 | 2.43 | 4.00 | -0.03 | -0.28 | -0.17 | 1.847 | 0.859 | 64.42 | 16.6 |
| 7.5 | 3.28 | 2.20 | 2.62 | -0.26 | 0.49 | -0.11 | 3.25 | 2.50 | 3.95 | -0.05 | -0.23 | -0.05 | 1.859 | 0.869 | 66.09 | 16.9 |
| 7.6 | 3.18 | 2.27 | 2.52 | -0.29 | 0.49 | -0.15 | 3.21 | 2.62 | 3.97 | 0.00 | -0.14 | -0.02 | 1.853 | 0.881 | 67.90 | 17.0 |
| 7.7 | 3.23 | 2.26 | 2.35 | -0.36 | 0.49 | -0.16 | 3.12 | 2.77 | 3.80 | -0.05 | -0.09 | 0.01 | 1.840 | 0.878 | 68.55 | 17.0 |
| 7.8 | 3.38 | 2.17 | 2.52 | -0.37 | 0.51 | -0.18 | 3.14 | 2.86 | 3.64 | -0.09 | 0.05 | -0.01 | 1.855 | 0.865 | 68.41 | 16.9 |
| 7.9 | 3.54 | 2.05 | 2.60 | -0.41 | 0.31 | -0.13 | 3.30 | 2.92 | 3.86 | -0.12 | 0.21 | 0.00 | 1.879 | 0.895 | 71.63 | 17.5 |
| 8.0 | 3.54 | 1.92 | 2.38 | -0.45 | 0.11 | -0.14 | 3.54 | 2.91 | 3.91 | -0.17 | 0.07 | 0.08 | 1.863 | 0.927 | 75.17 | 18.0 |
| 8.1 | 3.54 | 1.80 | 2.41 | -0.48 | 0.13 | -0.21 | 3.70 | 2.83 | 3.82 | -0.27 | -0.06 | 0.13 | 1.857 | 0.930 | 76.35 | 17.9 |
| 8.2 | 3.41 | 1.78 | 2.34 | -0.48 | 0.19 | -0.29 | 4.06 | 2.77 | 4.02 | -0.33 | -0.13 | 0.16 | 1.858 | 0.973 | 80.86 | 18.6 |
| 8.3 | 3.06 | 1.75 | 2.04 | -0.49 | 0.27 | -0.44 | 4.07 | 2.71 | 4.00 | -0.43 | -0.07 | 0.15 | 1.808 | 0.994 | 83.58 | 18.6 |
| 8.4 | 3.04 | 1.71 | 1.89 | -0.46 | 0.22 | -0.56 | 4.04 | 2.73 | 3.76 | -0.53 | -0.02 | 0.02 | 1.784 | 0.984 | 83.79 | 18.3 |
| 8.5 | 2.90 | 1.58 | 1.97 | -0.39 | 0.22 | -0.60 | 4.15 | 2.58 | 3.60 | -0.63 | -0.01 | -0.15 | 1.762 | 0.978 | 84.24 | 17.9 |
| 8.6 | 2.78 | 1.69 | 1.99 | -0.30 | 0.17 | -0.53 | 4.05 | 2.45 | 3.56 | -0.67 | 0.01 | -0.33 | 1.752 | 0.957 | 83.41 | 17.3 |
| 8.7 | 2.88 | 1.76 | 2.05 | -0.26 | 0.19 | -0.41 | 4.09 | 2.46 | 3.48 | -0.70 | -0.05 | -0.39 | 1.767 | 0.946 | 83.38 | 17.1 |
| 8.8 | 2.86 | 1.81 | 2.17 | -0.22 | 0.29 | -0.34 | 4.23 | 2.48 | 3.46 | -0.76 | 0.08 | -0.41 | 1.785 | 0.951 | 84.79 | 17.2 |
| 8.9 | 2.78 | 1.79 | 2.29 | -0.13 | 0.09 | -0.27 | 4.46 | 2.53 | 3.58 | -0.85 | 0.22 | -0.40 | 1.801 | 0.978 | 88.19 | 17.7 |
| 9.0 | 2.59 | 1.79 | 2.23 | 0.00 | -0.02 | -0.27 | 4.55 | 2.55 | 3.72 | -0.90 | 0.12 | -0.41 | 1.793 | 1.006 | 91.81 | 18.1 |
| 9.1 | 2.47 | 1.72 | 2.21 | 0.16 | -0.06 | -0.21 | 4.69 | 2.61 | 3.70 | -0.85 | 0.12 | -0.48 | 1.784 | 1.027 | 94.71 | 18.5 |
| 9.2 | 2.25 | 1.64 | 2.36 | 0.20 | -0.21 | -0.12 | 4.80 | 2.57 | 3.80 | -0.76 | 0.10 | -0.48 | 1.781 | 1.044 | 97.39 | 18.8 |
| 9.3 | 1.98 | 1.63 | 2.31 | 0.23 | -0.30 | -0.05 | 4.88 | 2.54 | 4.12 | -0.80 | -0.07 | -0.44 | 1.775 | 1.084 | 102.20 | 19.5 |
| 9.4 | 1.71 | 1.54 | 2.10 | 0.41 | -0.32 | -0.01 | 4.81 | 2.57 | 4.23 | -0.78 | -0.19 | -0.37 | 1.739 | 1.113 | 106.06 | 20.0 |
| 9.5 | 1.56 | 1.46 | 2.00 | 0.46 | -0.28 | -0.08 | 4.76 | 2.45 | 4.37 | -0.60 | -0.41 | -0.30 | 1.715 | 1.125 | 108.36 | 20.1 |
| 9.6 | 1.29 | 1.48 | 1.75 | 0.40 | -0.07 | -0.11 | 4.75 | 2.38 | 4.55 | -0.51 | -0.48 | -0.40 | 1.685 | 1.155 | 112.42 | 20.5 |
| 9.7 | 1.07 | 1.48 | 1.37 | 0.33 | 0.02 | -0.04 | 4.45 | 2.33 | 4.45 | -0.52 | -0.37 | -0.39 | 1.624 | 1.153 | 113.35 | 20.4 |
| 9.8 | 1.22 | 1.44 | 1.40 | 0.42 | -0.07 | -0.06 | 4.26 | 2.31 | 4.25 | -0.59 | -0.32 | -0.38 | 1.613 | 1.117 | 111.00 | 19.7 |
| 9.9 | 1.25 | 1.44 | 1.44 | 0.51 | -0.14 | -0.06 | 4.44 | 2.15 | 4.48 | -0.47 | -0.47 | -0.41 | 1.630 | 1.132 | 113.61 | 19.9 |
| 10.0 | 0.97 | 1.55 | 1.00 | 0.41 | 0.00 | -0.04 | 4.45 | 2.06 | 4.69 | -0.36 | -0.62 | -0.47 | 1.595 | 1.171 | 118.71 | 20.6 |
| 10.1 | 0.91 | 1.70 | 0.60 | 0.30 | 0.12 | 0.04 | 4.25 | 2.08 | 4.41 | -0.46 | -0.61 | -0.46 | 1.550 | 1.154 | 118.15 | 20.4 |
| 10.2 | 1.07 | 1.71 | 0.60 | 0.41 | 0.21 | 0.05 | 4.32 | 2.17 | 4.14 | -0.60 | -0.61 | -0.45 | 1.556 | 1.138 | 117.67 | 20.2 |
| 10.3 | 0.79 | 1.71 | 0.57 | 0.59 | 0.32 | 0.06 | 4.68 | 2.15 | 4.13 | -0.61 | -0.55 | -0.45 | 1.552 | 1.177 | 122.86 | 21.2 |
| 10.4 | 0.34 | 1.75 | 0.46 | 0.76 | 0.25 | 0.08 | 4.42 | 2.13 | 4.11 | -0.46 | -0.49 | -0.50 | 1.501 | 1.184 | 124.83 | 21.7 |
| 10.5 | 0.41 | 1.83 | 0.26 | 0.77 | 0.33 | 0.17 | 4.28 | 2.15 | 4.05 | -0.26 | -0.63 | -0.53 | 1.488 | 1.174 | 124.99 | 21.7 |
| 10.6 | 0.20 | 1.84 | 0.12 | 0.69 | 0.48 | 0.28 | 4.42 | 2.22 | 3.90 | -0.13 | -0.53 | -0.50 | 1.468 | 1.197 | 128.61 | 22.4 |
| 10.7 | -0.22 | 1.89 | 0.05 | 0.60 | 0.42 | 0.30 | 4.36 | 2.17 | 3.76 | -0.06 | -0.50 | -0.38 | 1.423 | 1.205 | 130.65 | 22.9 |
| 10.8 | -0.57 | 2.03 | -0.09 | 0.49 | 0.59 | 0.27 | 3.88 | 2.31 | 3.69 | -0.07 | -0.65 | -0.38 | 1.375 | 1.198 | 131.14 | 23.4 |
| 10.9 | -0.47 | 2.01 | -0.19 | 0.50 | 0.84 | 0.28 | 3.43 | 2.47 | 3.42 | -0.11 | -0.44 | -0.36 | 1.339 | 1.159 | 128.06 | 23.3 |
| 11.0 | -0.25 | 1.91 | -0.14 | 0.50 | 0.82 | 0.28 | 3.26 | 2.66 | 3.32 | -0.07 | -0.22 | -0.40 | 1.347 | 1.143 | 127.48 | 23.0 |
| 11.1 | -0.22 | 1.68 | -0.24 | 0.46 | 0.72 | 0.38 | 3.27 | 2.65 | 3.20 | -0.06 | -0.07 | -0.41 | 1.318 | 1.154 | 129.83 | 23.3 |
| 11.2 | -0.22 | 1.61 | -0.24 | 0.43 | 0.63 | 0.47 | 3.12 | 2.53 | 3.03 | -0.04 | -0.12 | -0.33 | 1.286 | 1.125 | 127.73 | 22.7 |
| 11.3 | -0.16 | 1.62 | -0.28 | 0.41 | 0.74 | 0.46 | 3.14 | 2.46 | 2.91 | -0.11 | -0.10 | -0.20 | 1.276 | 1.111 | 127.24 | 22.6 |
| 11.4 | -0.27 | 1.68 | -0.26 | 0.50 | 0.73 | 0.39 | 3.11 | 2.40 | 2.67 | -0.10 | 0.10 | -0.16 | 1.253 | 1.089 | 125.85 | 22.8 |
| 11.5 | -0.36 | 1.76 | -0.12 | 0.47 | 0.56 | 0.36 | 3.00 | 2.39 | 2.55 | 0.01 | 0.17 | -0.16 | 1.246 | 1.062 | 123.75 | 22.1 |
| 11.6 | -0.46 | 1.88 | -0.01 | 0.38 | 0.47 | 0.38 | 2.80 | 2.47 | 2.47 | 0.01 | 0.09 | -0.15 | 1.243 | 1.038 | 122.02 | 21.6 |
| 11.7 | -0.39 | 1.89 | 0.14 | 0.37 | 0.55 | 0.36 | 2.53 | 2.61 | 2.46 | -0.05 | 0.05 | -0.11 | 1.252 | 1.011 | 119.87 | 21.1 |
| 11.8 | -0.16 | 1.87 | 0.18 | 0.37 | 0.53 | 0.31 | 2.42 | 2.67 | 2.60 | -0.02 | 0.17 | -0.11 | 1.279 | 1.003 | 119.96 | 20.5 |
| 12.0 | -0.16 | 1.78 | 0.02 | 0.42 | 0.47 | 0.30 | 2.57 | 3.04 | 2.57 | -0.21 | 0.15 | -0.20 | 1.290 | 1.057 | 128.50 | 21.4 |
| 12.5 | -0.19 | 1.46 | 0.05 | 0.60 | 0.33 | 0.44 | 2.34 | 3.32 | 2.17 | 0.08 | 0.31 | 0.09 | 1.242 | 1.051 | 133.13 | 21.9 |
| 13.0 | 0.04 | 0.59 | -0.05 | 0.52 | 0.23 | 0.50 | 1.96 | 3.85 | 2.21 | 0.15 | 0.32 | 0.17 | 1.199 | 1.115 | 146.96 | 22.6 |
| 13.5 | -0.06 | -0.04 | 0.07 | 0.29 | 0.03 | 0.13 | 1.72 | 3.01 | 1.82 | 0.38 | 0.25 | 0.25 | 1.044 | 1.047 | 143.27 | 21.3 |
| 14.0 | 0.27 | -0.31 | -0.05 | 0.05 | 0.13 | 0.13 | 1.60 | 2.63 | 1.53 | 0.47 | 0.22 | 0.35 | 0.972 | 0.988 | 140.17 | 20.1 |
| 14.5 | 0.21 | -0.48 | 0.21 | -0.01 | 0.05 | 0.01 | 1.52 | 1.95 | 1.41 | 0.18 | 0.10 | 0.13 | 0.896 | 0.907 | 133.34 | 18.7 |
| 15.0 | 0.27 | -0.15 | 0.34 | -0.01 | 0.02 | 0.04 | 1.40 | 1.63 | 1.33 | 0.19 | 0.12 | 0.12 | 0.898 | 0.810 | 123.09 | 15.6 |
| 15.5 | 0.38 | -0.13 | 0.41 | -0.10 | -0.06 | -0.01 | 1.38 | 1.40 | 1.29 | 0.14 | 0.14 | 0.15 | 0.892 | 0.760 | 119.41 | 14.3 |
| 16.0 | 0.39 | 0.12 | 0.56 | 0.01 | -0.02 | -0.04 | 1.41 | 1.36 | 1.27 | 0.05 | 0.08 | 0.06 | 0.936 | 0.718 | 116.50 | 12.4 |
| 16.5 | 0.44 | 0.13 | 0.66 | -0.02 | 0.01 | 0.03 | 1.29 | 1.37 | 1.39 | 0.07 | 0.01 | 0.00 | 0.954 | 0.707 | 118.15 | 12.0 |
| 17.0 | 0.54 | 0.01 | 0.65 | 0.06 | 0.01 | 0.08 | 1.34 | 1.40 | 1.36 | 0.03 | 0.08 | 0.03 | 0.957 | 0.716 | 123.30 | 12.4 |
| 17.5 | 0.51 | 0.07 | 0.65 | 0.04 | -0.04 | 0.09 | 1.33 | 1.14 | 1.45 | 0.03 | 0.03 | 0.07 | 0.943 | 0.694 | 123.09 | 12.2 |
| 18.0 | 0.66 | -0.09 | 0.56 | 0.04 | -0.03 | 0.07 | 1.31 | 1.09 | 1.52 | 0.02 | -0.04 | 0.11 | 0.931 | 0.701 | 127.86 | 13.3 |
| 18.5 | 0.52 | 0.17 | 0.48 | 0.06 | 0.08 | 0.03 | 1.43 | 0.92 | 1.58 | 0.03 | -0.04 | 0.07 | 0.938 | 0.699 | 131.07 | 12.2 |
| 19.0 | 0.47 | 0.21 | 0.37 | 0.09 | 0.11 | 0.00 | 1.52 | 0.87 | 1.51 | 0.05 | 0.08 | 0.09 | 0.920 | 0.706 | 135.98 | 12.6 |
| 19.5 | 0.35 | 0.36 | 0.27 | 0.06 | 0.03 | -0.02 | 1.51 | 0.86 | 1.54 | 0.09 | 0.12 | 0.07 | 0.916 | 0.713 | 140.84 | 12.3 |
| 20.0 | 0.28 | 0.37 | 0.22 | 0.05 | 0.01 | -0.01 | 1.51 | 0.91 | 1.39 | 0.10 | 0.04 | 0.07 | 0.892 | 0.711 | 144.14 | 12.6 |
| 20.5 | 0.15 | 0.35 | 0.16 | -0.01 | 0.07 | -0.02 | 1.44 | 0.90 | 1.41 | 0.07 | 0.04 | 0.01 | 0.863 | 0.724 | 150.48 | 13.5 |
| 21.0 | 0.07 | 0.42 | 0.07 | 0.06 | 0.04 | 0.03 | 1.36 | 0.95 | 1.31 | 0.08 | 0.08 | 0.00 | 0.839 | 0.719 | 153.02 | 13.9 |
| 21.5 | 0.00 | 0.08 | -0.04 | -0.07 | -0.03 | -0.05 | 1.20 | 0.97 | 1.25 | 0.09 | 0.11 | 0.06 | 0.759 | 0.751 | 163.68 | 16.9 |
| 22.0 | -0.03 | 0.20 | -0.03 | -0.03 | -0.05 | -0.01 | 1.16 | 0.87 | 1.16 | 0.11 | 0.12 | 0.06 | 0.746 | 0.713 | 158.88 | 16.0 |

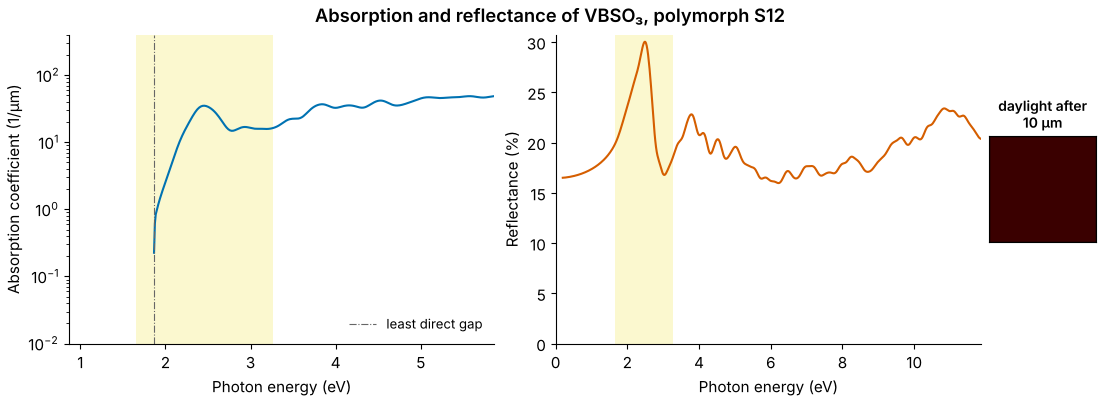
The absorption coefficient of the mean permittivity (left), and the reflectance face on as a mean over polarisations, smoothed by 0.05 eV (middle), moved up by 0.78 eV to HSE06's gap. Yellow marks the visible range. The square is the colour of daylight after 10 µm of the crystal, with no loss to reflection.

Daylight that has passed 10 µm of the crystal has the CIELAB coordinates L* 5, a* 36, b* 9, which is dark purple-red. With no shift it has L* 0, a* 0, b* 0, which is black. Daylight and the eye are the CIE's standards, D65 and the observer of 1931.

These are the most prominent peaks of the mean ε₂ between bands below 12 eV, after smoothing by 0.1 eV. The shares are those of the transitions within 0.25 eV of each, by the shells on which they start and end.

| Energy (eV) | ε₂ | Largest shares |
| --- | --- | --- |
| 2.40 | 6.51 | V d → V d 51%, V d → O p 14% and S p → V d 10% |
| 3.80 | 4.11 | V d → V d 23%, O p → V d 20% and S p → V d 14% |
| 9.48 | 3.86 | O p → V d 40% and O p → O p 9% |

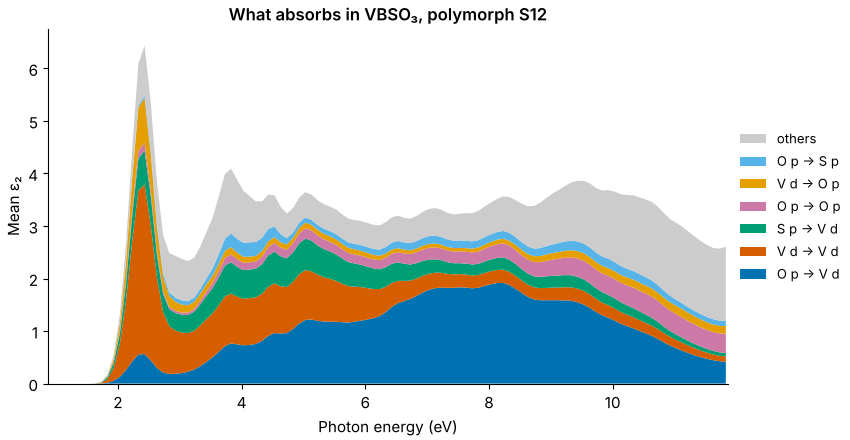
The mean ε₂, moved up by 0.78 eV to HSE06's gap, smoothed by 0.1 eV and split by the shells on which its transitions start and end. The shares are those at the coarser mesh's points, by the states' weights in the atoms' spheres.

#### Energy loss and films

A fast electron loses energy in proportion to −Im(1/ε), which peaks at a plasmon, where ε₁ passes through zero. A peak at which ε₁ stays far from zero comes from transitions between bands, and the main plasmon can lie above the range shown. Local fields, which are left out, move such peaks, and transitions above 30 eV count here only by their static part. The curve is highest near the end of its range, and isn't reliable there, since local fields can damp such a rise strongly and the calculated bands are running out.

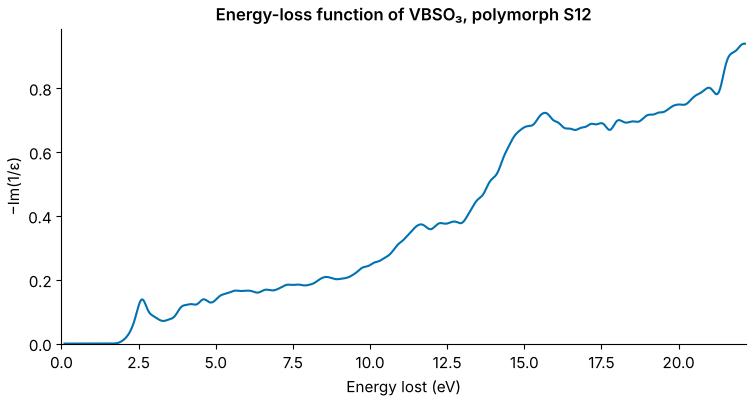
The loss function of the mean permittivity, as fast electrons would see it at small angles, moved up by 0.78 eV to HSE06's gap, smoothed by 0.1 eV.

A free-standing film of thickness d passes the share |(1 − r²) e^(iδ) / (1 − r² e^(2iδ))|² of the light, with r = (√ε − 1)/(√ε + 1) and δ = 2π √ε d/λ. The table gives it in %, for the mean permittivity.

| Wavelength (nm) | 50 nm | 200 nm | 1000 nm |
| --- | --- | --- | --- |
| 193 | 5.7 | 0.0 | 0.0 |
| 248 | 8.4 | 0.0 | 0.0 |
| 355 | 22.4 | 0.8 | 0.0 |
| 405 | 29.5 | 3.0 | 0.0 |
| 486 | 15.2 | 0.2 | 0.0 |
| 589 | 27.5 | 16.3 | 0.1 |
| 656 | 38.5 | 47.4 | 23.4 |
| 1064 | 67.4 | 95.6 | 55.3 |
| 1550 | 81.5 | 53.7 | 86.0 |
| 2500 | 92.0 | 53.8 | 94.3 |

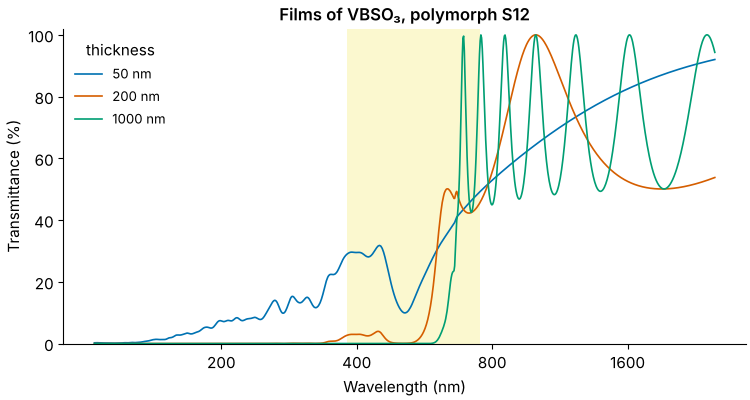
The transmittance of free-standing films of fine grains, with their interference fringes, moved up by 0.78 eV to HSE06's gap. Yellow marks the visible range.

#### Refractive index

Under the gap the principal indices are the roots of the tensor's eigenvalues, and the birefringence is the greatest less the least. The lattice's part, which lowers the index in the infrared, is left out.

| Wavelength (nm) | Least | Middle | Greatest | Mean | Birefringence |
| --- | --- | --- | --- | --- | --- |
| 1064 | 2.135 | 2.375 | 2.881 | 2.464 | 0.745 |
| 1550 | 2.109 | 2.336 | 2.787 | 2.410 | 0.678 |
| 2500 | 2.096 | 2.317 | 2.743 | 2.385 | 0.647 |
| 5000 | 2.091 | 2.308 | 2.725 | 2.375 | 0.634 |

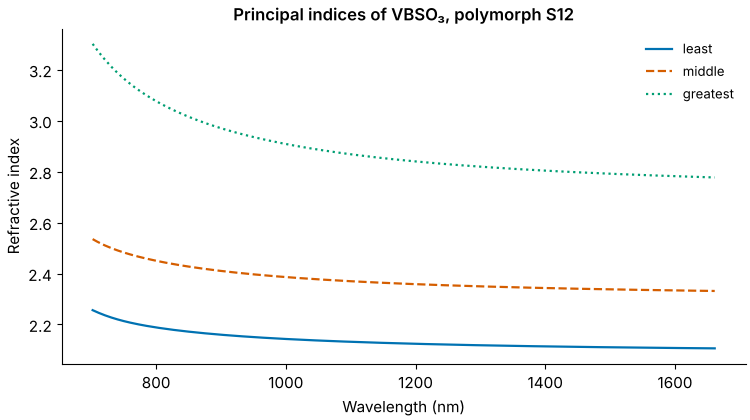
The three principal refractive indices where the crystal doesn't absorb by direct transitions, moved up by 0.78 eV to HSE06's gap. The lattice's part is left out.

Up to 1.40 eV the mean permittivity fits Sellmeier's form n² = 3.8000 + 1.8907 λ²/(λ² − 0.22802), with λ in µm, and misses by 5.0e-04 as a root mean square. From it come the group index, n − λ dn/dλ, and the dispersion of the group velocity, λ³/(2πc²) d²n/dλ². The lattice's part, which turns the dispersion negative in the infrared, is left out.

| Wavelength (nm) | Index | Group index | Dispersion (fs²/mm) |
| --- | --- | --- | --- |
| 1064 | 2.483 | 2.724 | 1772 |
| 1550 | 2.427 | 2.517 | 838 |
| 2500 | 2.400 | 2.431 | 430 |

#### As a solar absorber

A film of thickness d with a mirror behind it absorbs the share 1 − exp(−2αd) of each energy in the standard spectrum AM1.5G (ASTM G173, 1000 W/m²), which gives its short-circuit current J. Its dark current is taken as the emission of a perfect absorber with its gap of 1.8584 eV, without spin–orbit coupling, at 300 K: J₀ = 2πq (kT)³ (x² + 2x + 2) exp(−x)/(h³c²) = 8.76e-26 mA/cm², with q the electron's charge and x the gap over kT. So a weak edge lowers the current, and isn't allowed to raise the open-circuit voltage, V = kT ln(J/J₀ + 1)/q. The efficiency is the greatest power on the diode's curve, J × V × the fill factor, over the sunlight's. All the sunlight above the gap would give 18.0 mA/cm² and 25.9%, which is Shockley and Queisser's limit. Defects, reflection and transport are left out.

| Thickness (nm) | J (mA/cm²) | Share of the light above the gap (%) | V (V) | Fill factor | Efficiency (%) |
| --- | --- | --- | --- | --- | --- |
| 50 | 11.47 | 64 | 1.555 | 0.916 | 16.3 |
| 100 | 13.85 | 77 | 1.560 | 0.917 | 19.8 |
| 200 | 15.40 | 85 | 1.562 | 0.917 | 22.1 |
| 500 | 16.85 | 93 | 1.565 | 0.917 | 24.2 |
| 1000 | 17.49 | 97 | 1.566 | 0.917 | 25.1 |
| 2000 | 17.75 | 98 | 1.566 | 0.917 | 25.5 |
| 5000 | 17.82 | 99 | 1.566 | 0.917 | 25.6 |

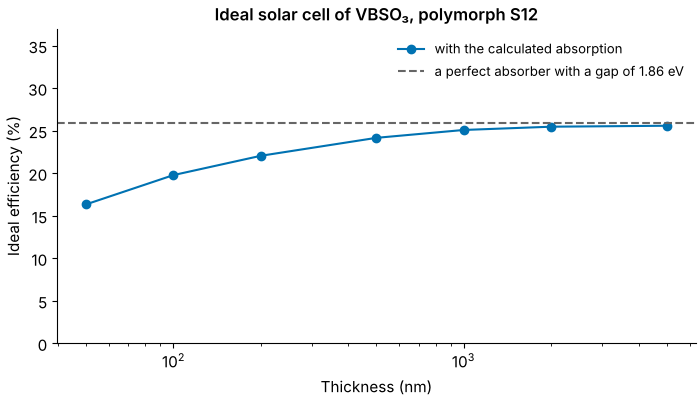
An ideal solar cell's efficiency against the film's thickness, with two passes of the light and a perfect absorber's dark current.

#### Error bars

Each value was found again from the coarser mesh's spectrum, and with the gap raised by its own error bar. Its error bar is the root of the sum of the two changes' squares. That covers the sampling of the Brillouin zone alone. The last column has each value with r²SCAN+rVV10+U's own gap, and so shows how much it hangs on the functional. Neither covers excitons, local fields or the lattice's motion.

|  | Finer mesh | Coarser mesh | Gap raised by its error bar | ± | With no shift |
| --- | --- | --- | --- | --- | --- |
| Mean electronic permittivity after the shift | 5.690 | 5.710 | 5.652 | 0.043 | 6.696 |
| Least principal permittivity | 4.363 | 4.373 | 4.342 | 0.023 | 4.882 |
| Greatest principal permittivity | 7.391 | 7.417 | 7.330 | 0.066 | 9.097 |
| Mean index at 1064 nm | 2.4638 | 2.4688 | 2.4522 | 0.0127 | – |
| Birefringence at 1064 nm without local fields | 0.7455 | 0.7490 | 0.7334 | 0.0125 | – |
| Energy at which absorption first reaches 1 per µm (eV) | 1.901 | 1.880 | 1.937 | 0.042 | 1.173 |
| Absorption 0.5 eV above the least direct gap (1/µm) | 29.95 | 29.60 | 30.46 | 0.62 | 19.72 |
| Absorption 1 eV above the least direct gap (1/µm) | 16.14 | 15.36 | 16.38 | 0.81 | 11.39 |
| Ideal solar efficiency of a 500 nm film (%) | 24.16 | 24.29 | 23.41 | 0.77 | 30.15 |
| Ideal solar efficiency of a 2 µm film (%) | 25.47 | 25.52 | 24.67 | 0.81 | 31.97 |
| Solar limit of a perfect absorber with the same gap (%) | 25.89 | 25.89 | 25.07 | 0.82 | 32.30 |
| Reflectance at 589 nm (%) | 24.96 | 25.04 | 24.39 | 0.57 | 18.51 |

The error bar of HSE06's gaps is the 0.0386 eV between its two meshes, and covers the mesh alone.

#### Limits

The shift rests on HSE06. Another hybrid can give another gap, which the error bars don't cover.

Local fields differ between the axes, so they can change the birefringence by far more than its error bar here. A self-consistent response to a field includes them, and this spectrum doesn't.

Gaussians at a few k-points give the absorption just above the edge as separate bumps, and what they spill under the least direct gap is cut from ε₂ but kept in ε₁. So the onset and any thin film's efficiency are rough.

Transitions within an open shell (d–d or f–f), which are weak but can set a crystal's colour, aren't described by independent electrons. Nor are the multiplets and the pull of a hole left in such a shell, so an edge that starts on one is rough.



Further known sources of error: the limited number of empty bands.

## Carrier masses of VBSO3 (S12)

The bands are VASP's, in r²SCAN, with a Hubbard U where the polymorph has one.

The values are those of state S12, which stands for the polymorph.

### The bands

The cell, in Å, is the one relaxed in r²SCAN+rVV10, with 48 atoms. Tensors below are in its Cartesian frame, directions in square brackets are the nearest short multiples of its vectors, within 8°, and k-points are fractions of its reciprocal vectors.

```
    7.1502    -0.0117     0.0004
   -2.1117     8.2934     0.0130
   -0.4892    -1.4419     9.9453
```

The density was found in r²SCAN+U without spin–orbit coupling, in VASP, with plane waves to 500 eV on a 4×3×3 mesh. rVV10, which serves the forces, is left out. U − J is 1.9 eV on V d, as fixed by matching HSE06's moment in this compound. The moments were started opposed, as in the lowest of the calculated orders, and the cell ended with 0.0 μB. That state is kept at every temperature.

VASP printed these iterations, with the energy, its change and the residuals:

```
       N       E                     dE             d eps       ncg     rms          rms(c)
DAV:   1     0.657744940308E+04    0.65774E+04   -0.13858E+05 17752   0.168E+03
DAV:   2     0.958223437280E+03   -0.56192E+04   -0.53336E+04 22352   0.964E+02
DAV:   3    -0.390761383600E+03   -0.13490E+04   -0.12491E+04 29204   0.575E+02
DAV:   4    -0.657320823520E+03   -0.26656E+03   -0.25648E+03 29312   0.344E+02
DAV:   5    -0.692313869034E+03   -0.34993E+02   -0.33986E+02 29312   0.117E+02
DAV:   6    -0.697878099674E+03   -0.55642E+01   -0.53084E+01 29456   0.332E+01    0.729E+01
DAV:   7    -0.487374618188E+03    0.21050E+03   -0.11234E+02 28408   0.902E+01    0.318E+01
DAV:   8    -0.483619155531E+03    0.37555E+01   -0.62400E+01 29528   0.447E+01    0.276E+01
DAV:   9    -0.484837317710E+03   -0.12182E+01   -0.91947E+00 29040   0.284E+01    0.234E+01
DAV:  10    -0.484636737310E+03    0.20058E+00   -0.41679E+00 29216   0.165E+01    0.166E+01
DAV:  11    -0.485589466464E+03   -0.95273E+00   -0.48133E+00 29440   0.134E+01    0.105E+01
DAV:  12    -0.485936458107E+03   -0.34699E+00   -0.10823E+00 29584   0.913E+00    0.564E+00
DAV:  13    -0.485990912906E+03   -0.54455E-01   -0.39225E-01 29848   0.614E+00    0.299E+00
DAV:  14    -0.486075999351E+03   -0.85086E-01   -0.15379E-01 28952   0.416E+00    0.142E+00
DAV:  15    -0.486108440209E+03   -0.32441E-01   -0.82247E-02 29128   0.219E+00    0.111E+00
DAV:  16    -0.486123351529E+03   -0.14911E-01   -0.16237E-02 29664   0.923E-01    0.104E+00
DAV:  17    -0.486153639944E+03   -0.30288E-01   -0.16037E-02 28736   0.123E+00    0.102E+00
DAV:  18    -0.486166915248E+03   -0.13275E-01   -0.74446E-03 29528   0.623E-01    0.101E+00
DAV:  19    -0.486188971833E+03   -0.22057E-01   -0.60621E-03 21136   0.877E-01    0.999E-01
DAV:  20    -0.486214002228E+03   -0.25030E-01   -0.14907E-02 29168   0.101E+00    0.100E+00
DAV:  21    -0.486235711907E+03   -0.21710E-01   -0.87596E-03 29424   0.900E-01    0.103E+00
DAV:  22    -0.486247005763E+03   -0.11294E-01   -0.32598E-03 25160   0.496E-01    0.103E+00
DAV:  23    -0.486282604194E+03   -0.35598E-01   -0.15712E-02 26912   0.137E+00    0.105E+00
DAV:  24    -0.486251919494E+03    0.30685E-01   -0.14812E-02 28608   0.127E+00    0.110E+00
DAV:  25    -0.486224017154E+03    0.27902E-01   -0.11416E-02 26824   0.104E+00    0.106E+00
DAV:  26    -0.486217154106E+03    0.68630E-02   -0.19306E-02 29632   0.131E+00    0.963E-01
DAV:  27    -0.485826670591E+03    0.39048E+00   -0.47786E-01 27976   0.772E+00    0.235E+00
DAV:  28    -0.486113343301E+03   -0.28667E+00   -0.16996E-01 27976   0.440E+00    0.148E+00
DAV:  29    -0.486130200580E+03   -0.16857E-01   -0.23550E-02 28984   0.892E-01    0.137E+00
DAV:  30    -0.486249909054E+03   -0.11971E+00   -0.31705E-01 29320   0.630E+00    0.112E+00
DAV:  31    -0.486291324528E+03   -0.41415E-01   -0.78443E-02 28928   0.138E+00    0.948E-01
DAV:  32    -0.486273502400E+03    0.17822E-01   -0.38213E-01 28152   0.702E+00    0.184E+00
DAV:  33    -0.486360383371E+03   -0.86881E-01   -0.14507E-01 28296   0.444E+00    0.735E-01
DAV:  34    -0.486396388699E+03   -0.36005E-01   -0.97195E-02 28696   0.387E+00    0.110E+00
DAV:  35    -0.486393927777E+03    0.24609E-02   -0.21282E-02 28856   0.151E+00    0.914E-01
DAV:  36    -0.486394533483E+03   -0.60571E-03   -0.13962E-03 21544   0.342E-01    0.940E-01
DAV:  37    -0.486395923529E+03   -0.13900E-02   -0.20586E-04 15192   0.126E-01    0.926E-01
DAV:  38    -0.486386070577E+03    0.98530E-02   -0.62783E-04 16416   0.353E-01    0.105E+00
DAV:  39    -0.486418845543E+03   -0.32775E-01   -0.24706E-02 28632   0.179E+00    0.944E-01
DAV:  40    -0.486404170234E+03    0.14675E-01   -0.85006E-03 27888   0.105E+00    0.932E-01
DAV:  41    -0.486413374584E+03   -0.92044E-02   -0.90401E-04 16512   0.434E-01    0.902E-01
DAV:  42    -0.486442843937E+03   -0.29469E-01   -0.18922E-02 29200   0.144E+00    0.710E-01
DAV:  43    -0.486461305606E+03   -0.18462E-01   -0.17531E-02 29280   0.127E+00    0.483E-01
DAV:  44    -0.486457207045E+03    0.40986E-02   -0.24981E-03 18736   0.479E-01    0.489E-01
DAV:  45    -0.486454549515E+03    0.26575E-02   -0.12319E-03 21640   0.298E-01    0.484E-01
DAV:  46    -0.486448418097E+03    0.61314E-02   -0.98842E-04 16704   0.377E-01    0.508E-01
DAV:  47    -0.486479123869E+03   -0.30706E-01   -0.58502E-02 27920   0.303E+00    0.540E-01
DAV:  48    -0.486423354821E+03    0.55769E-01   -0.84877E-02 27736   0.381E+00    0.576E-01
DAV:  49    -0.486387386961E+03    0.35968E-01   -0.67706E-02 29184   0.202E+00    0.853E-01
DAV:  50    -0.486332286958E+03    0.55100E-01   -0.34702E-02 29224   0.191E+00    0.126E+00
DAV:  51    -0.486363913500E+03   -0.31627E-01   -0.96677E-03 28568   0.884E-01    0.113E+00
DAV:  52    -0.486407024852E+03   -0.43111E-01   -0.19091E-02 28824   0.143E+00    0.800E-01
DAV:  53    -0.486431962683E+03   -0.24938E-01   -0.20652E-02 29120   0.140E+00    0.713E-01
DAV:  54    -0.486435712506E+03   -0.37498E-02   -0.39878E-03 22608   0.503E-01    0.731E-01
DAV:  55    -0.486436507297E+03   -0.79479E-03   -0.10901E-03 21360   0.185E-01    0.727E-01
DAV:  56    -0.486450897315E+03   -0.14390E-01   -0.98483E-03 25088   0.117E+00    0.752E-01
DAV:  57    -0.486462948914E+03   -0.12052E-01   -0.10090E-02 29056   0.762E-01    0.657E-01
DAV:  58    -0.486487962755E+03   -0.25014E-01   -0.12874E-01 28272   0.428E+00    0.638E-01
DAV:  59    -0.486497086315E+03   -0.91236E-02   -0.31703E-02 28776   0.144E+00    0.540E-01
DAV:  60    -0.486493891870E+03    0.31944E-02   -0.22735E-03 18512   0.431E-01    0.561E-01
DAV:  61    -0.486474644094E+03    0.19248E-01   -0.55746E-03 24472   0.823E-01    0.861E-01
DAV:  62    -0.486370146432E+03    0.10450E+00   -0.11604E-01 28856   0.382E+00    0.155E+00
DAV:  63    -0.486416893358E+03   -0.46747E-01   -0.21299E-02 28720   0.121E+00    0.135E+00
DAV:  64    -0.486451002168E+03   -0.34109E-01   -0.24124E-02 28408   0.173E+00    0.112E+00
DAV:  65    -0.486454189017E+03   -0.31868E-02   -0.45610E-03 25464   0.325E-01    0.109E+00
DAV:  66    -0.486465064352E+03   -0.10875E-01   -0.13914E-03 16752   0.429E-01    0.923E-01
DAV:  67    -0.486486314059E+03   -0.21250E-01   -0.87116E-02 28536   0.337E+00    0.791E-01
DAV:  68    -0.486502940957E+03   -0.16627E-01   -0.22485E-02 29304   0.110E+00    0.487E-01
DAV:  69    -0.486509040530E+03   -0.60996E-02   -0.60536E-03 24432   0.862E-01    0.358E-01
DAV:  70    -0.486511658595E+03   -0.26181E-02   -0.54102E-03 27832   0.723E-01    0.343E-01
DAV:  71    -0.486502843987E+03    0.88146E-02   -0.48885E-03 21576   0.895E-01    0.391E-01
DAV:  72    -0.486517550794E+03   -0.14707E-01   -0.20809E-02 28544   0.191E+00    0.266E-01
DAV:  73    -0.486518678216E+03   -0.11274E-02   -0.25046E-02 28936   0.133E+00    0.409E-01
DAV:  74    -0.486520572807E+03   -0.18946E-02   -0.30646E-03 25384   0.313E-01    0.379E-01
DAV:  75    -0.486522026979E+03   -0.14542E-02   -0.45939E-04 14088   0.296E-01    0.283E-01
DAV:  76    -0.486523056397E+03   -0.10294E-02   -0.46177E-04 16272   0.187E-01    0.227E-01
DAV:  77    -0.486523573958E+03   -0.51756E-03   -0.84958E-04 17384   0.333E-01    0.170E-01
DAV:  78    -0.486524064977E+03   -0.49102E-03   -0.66236E-04 16568   0.295E-01    0.179E-01
DAV:  79    -0.486523796033E+03    0.26894E-03   -0.11447E-04 11080   0.175E-01    0.165E-01
DAV:  80    -0.486523982307E+03   -0.18627E-03   -0.16323E-04 11744   0.223E-01    0.184E-01
DAV:  81    -0.486524470931E+03   -0.48862E-03   -0.15986E-04 11496   0.148E-01    0.174E-01
DAV:  82    -0.486524794615E+03   -0.32368E-03   -0.36200E-04 15432   0.127E-01    0.164E-01
DAV:  83    -0.486524988170E+03   -0.19356E-03   -0.29927E-04 12968   0.104E-01    0.160E-01
DAV:  84    -0.486524988537E+03   -0.36713E-06   -0.43419E-05 11168   0.715E-02
   1 F= -.48652499E+03 E0= -.48652499E+03  d E =-.183855E-28  mag=    -0.0000
```

Transport needs the bands' slopes within a few kT of each edge, which a uniform mesh smooths over where a valley is narrow. So the levels were found on a 6×6×4 mesh. No band bends sharply enough near an edge to need a finer spacing there. The mesh has 76 distinct k-points. 20 valence and 16 conduction levels come within 1.2 eV of the edges, and BoltzTraP2 fitted each by a Fourier series that reaches 91 Å in real space. The density, the levels and the fit took 9445 s on 16 CPUs (AMD EPYC).

These are the levels in eV that VASP returned at those k-points, beginning with the nearest to either edge. V1 is the highest valence level and C1 the lowest conduction level.

| k | V3 | V2 | V1 | C1 | C2 | C3 |
| --- | --- | --- | --- | --- | --- | --- |
| (0, 0.167, 0) | 4.0278 | 4.2901 | 4.2901 | 5.3891 | 5.3891 | 5.4874 |
| (0, 0, 0) | 4.0224 | 4.2935 | 4.2935 | 5.3893 | 5.3893 | 5.4836 |
| (0, 0.333, 0) | 4.0375 | 4.2836 | 4.2836 | 5.3903 | 5.3903 | 5.4930 |
| (0, 0.5, 0) | 4.0404 | 4.2806 | 4.2806 | 5.3916 | 5.3916 | 5.4950 |
| (0.5, 0.5, 0.5) | 4.0414 | 4.2870 | 4.2870 | 5.4595 | 5.4595 | 5.5259 |
| (0, 0.167, 0.25) | 4.0238 | 4.2205 | 4.2205 | 5.3974 | 5.3974 | 5.4978 |
| (0, 0, 0.25) | 4.0323 | 4.2179 | 4.2179 | 5.3977 | 5.3977 | 5.4938 |
| (0.167, 0, 0) | 4.0319 | 4.2386 | 4.2386 | 5.3981 | 5.3981 | 5.4980 |
| (0, 0.167, −0.25) | 4.0454 | 4.2207 | 4.2207 | 5.3983 | 5.3983 | 5.4967 |
| (0.167, −0.167, 0) | 4.0150 | 4.2470 | 4.2470 | 5.3987 | 5.3987 | 5.5005 |
| (0, 0.333, 0.25) | 4.0353 | 4.2261 | 4.2261 | 5.3989 | 5.3989 | 5.5022 |
| (0, 0.333, −0.25) | 4.0494 | 4.2274 | 4.2274 | 5.3997 | 5.3997 | 5.5013 |
| (0, 0.5, 0.25) | 4.0442 | 4.2303 | 4.2303 | 5.4005 | 5.4005 | 5.5030 |
| (0.167, −0.167, −0.25) | 4.0064 | 4.2818 | 4.2818 | 5.4109 | 5.4109 | 5.5097 |
| (0.5, 0.333, 0.5) | 4.0354 | 4.2818 | 4.2818 | 5.4518 | 5.4518 | 5.5312 |
| (0.167, 0, 0.25) | 4.0457 | 4.1163 | 4.1163 | 5.4012 | 5.4012 | 5.5030 |
| (0.167, −0.333, −0.25) | 4.0331 | 4.2809 | 4.2809 | 5.4163 | 5.4163 | 5.5091 |
| (0.167, −0.167, 0.25) | 4.0413 | 4.1407 | 4.1407 | 5.4023 | 5.4023 | 5.5056 |
| (0.167, 0.167, 0.25) | 4.0423 | 4.1172 | 4.1172 | 5.4026 | 5.4026 | 5.5016 |
| (0.167, 0.167, 0) | 4.0464 | 4.2307 | 4.2307 | 5.4027 | 5.4027 | 5.4960 |
| (0.167, −0.333, 0) | 4.0200 | 4.2500 | 4.2500 | 5.4040 | 5.4041 | 5.5008 |
| (0.167, −0.333, 0.25) | 4.0306 | 4.1642 | 4.1642 | 5.4055 | 5.4055 | 5.5062 |
| (0.167, 0.333, 0.25) | 4.0408 | 4.1428 | 4.1428 | 5.4059 | 5.4059 | 5.5018 |
| (0.167, 0, −0.25) | 4.0333 | 4.2747 | 4.2747 | 5.4060 | 5.4060 | 5.5087 |
| (0, 0, 0.5) | 4.0484 | 4.1175 | 4.1175 | 5.4064 | 5.4064 | 5.5041 |
| (0.167, 0.167, 0.5) | 4.0558 | 4.1739 | 4.1739 | 5.4066 | 5.4066 | 5.5129 |
| (0, 0.167, 0.5) | 4.0506 | 4.1321 | 4.1321 | 5.4067 | 5.4067 | 5.5073 |
| (0.167, 0.167, −0.25) | 4.0573 | 4.2671 | 4.2671 | 5.4071 | 5.4071 | 5.5075 |
| (0.167, 0.5, 0.25) | 4.0311 | 4.1664 | 4.1664 | 5.4078 | 5.4078 | 5.5038 |
| (0, 0.333, 0.5) | 4.0492 | 4.1586 | 4.1586 | 5.4080 | 5.4080 | 5.5108 |
| (0.167, 0.333, 0) | 4.0535 | 4.2309 | 4.2309 | 5.4085 | 5.4085 | 5.4955 |
| (0.167, 0, 0.5) | 4.0275 | 4.1832 | 4.1832 | 5.4087 | 5.4087 | 5.5136 |
| (0, 0.5, 0.5) | 4.0459 | 4.1714 | 4.1714 | 5.4089 | 5.4089 | 5.5114 |
| (0.167, 0.5, 0) | 4.0433 | 4.2420 | 4.2420 | 5.4093 | 5.4093 | 5.4979 |
| (0.167, 0.333, 0.5) | 4.0653 | 4.1844 | 4.1844 | 5.4104 | 5.4104 | 5.5117 |
| (0.167, 0.5, −0.25) | 4.0578 | 4.2715 | 4.2715 | 5.4181 | 5.4181 | 5.5062 |
| (0.167, 0.333, −0.25) | 4.0673 | 4.2647 | 4.2647 | 5.4137 | 5.4137 | 5.5055 |
| (0.167, −0.167, 0.5) | 4.0211 | 4.1994 | 4.1994 | 5.4137 | 5.4137 | 5.5148 |
| (0.5, 0.167, 0.5) | 4.0157 | 4.2687 | 4.2687 | 5.4388 | 5.4388 | 5.5386 |
| (0.333, −0.333, −0.25) | 4.0394 | 4.2686 | 4.2686 | 5.4513 | 5.4513 | 5.5203 |
| (0.333, −0.333, 0.5) | 4.0321 | 4.2682 | 4.2682 | 5.4403 | 5.4403 | 5.5237 |
| (0.167, 0.5, 0.5) | 4.0536 | 4.2019 | 4.2019 | 5.4157 | 5.4157 | 5.5125 |
| (0.167, −0.333, 0.5) | 4.0382 | 4.2075 | 4.2075 | 5.4167 | 5.4167 | 5.5148 |
| (0.333, 0, 0.25) | 4.0095 | 4.1485 | 4.1485 | 5.4181 | 5.4181 | 5.5271 |
| (0.333, 0.167, 0.5) | 4.0384 | 4.2368 | 4.2368 | 5.4205 | 5.4205 | 5.5276 |
| (0.333, −0.167, −0.25) | 4.0167 | 4.2622 | 4.2622 | 5.4390 | 5.4390 | 5.5282 |
| (0.333, 0.5, −0.25) | 4.0592 | 4.2621 | 4.2621 | 5.4522 | 5.4522 | 5.5159 |
| (0.333, 0, 0.5) | 4.0094 | 4.2438 | 4.2438 | 5.4217 | 5.4217 | 5.5311 |
| (0.333, 0.5, 0.5) | 4.0482 | 4.2608 | 4.2608 | 5.4404 | 5.4404 | 5.5196 |
| (0.5, 0, 0.5) | 3.9970 | 4.2608 | 4.2608 | 5.4332 | 5.4332 | 5.5411 |
| (0.333, 0, 0) | 4.0224 | 4.1555 | 4.1555 | 5.4221 | 5.4221 | 5.5277 |
| (0.333, −0.167, 0.5) | 4.0110 | 4.2602 | 4.2602 | 5.4309 | 5.4309 | 5.5297 |
| (0.333, −0.167, 0.25) | 4.0136 | 4.1675 | 4.1675 | 5.4227 | 5.4227 | 5.5265 |
| (0.333, 0.167, 0.25) | 4.0258 | 4.1306 | 4.1306 | 5.4240 | 5.4240 | 5.5208 |
| (0.333, 0.167, −0.25) | 4.0508 | 4.2481 | 4.2481 | 5.4265 | 5.4265 | 5.5290 |
| (0.333, 0, −0.25) | 4.0281 | 4.2523 | 4.2523 | 5.4266 | 5.4266 | 5.5322 |
| (0.333, 0.167, 0) | 4.0394 | 4.1445 | 4.1445 | 5.4289 | 5.4289 | 5.5222 |
| (0.333, −0.167, 0) | 4.0097 | 4.1664 | 4.1664 | 5.4293 | 5.4293 | 5.5249 |
| (0.333, 0.333, 0.5) | 4.0541 | 4.2458 | 4.2458 | 5.4298 | 5.4298 | 5.5224 |
| (0.333, 0.333, −0.25) | 4.0632 | 4.2517 | 4.2517 | 5.4395 | 5.4395 | 5.5210 |
| (0.333, −0.333, 0.25) | 4.0189 | 4.1757 | 4.1757 | 5.4341 | 5.4341 | 5.5193 |
| (0.333, 0.333, 0.25) | 4.0454 | 4.1364 | 4.1364 | 5.4353 | 5.4353 | 5.5136 |
| (0.5, 0, 0.25) | 4.0062 | 4.2024 | 4.2024 | 5.4354 | 5.4354 | 5.5429 |
| (0.5, 0, 0) | 3.9988 | 4.1451 | 4.1451 | 5.4380 | 5.4380 | 5.5439 |
| (0.5, 0.167, −0.25) | 4.0187 | 4.2126 | 4.2126 | 5.4384 | 5.4384 | 5.5405 |
| (0.333, 0.5, 0.25) | 4.0321 | 4.1645 | 4.1645 | 5.4411 | 5.4411 | 5.5121 |
| (0.333, −0.333, 0) | 4.0222 | 4.1711 | 4.1711 | 5.4437 | 5.4437 | 5.5161 |
| (0.333, 0.333, 0) | 4.0584 | 4.1443 | 4.1443 | 5.4441 | 5.4441 | 5.5122 |
| (0.5, 0.167, 0) | 4.0060 | 4.1401 | 4.1401 | 5.4467 | 5.4467 | 5.5387 |
| (0.5, 0.167, 0.25) | 4.0198 | 4.1979 | 4.1979 | 5.4473 | 5.4473 | 5.5368 |
| (0.333, 0.5, 0) | 4.0522 | 4.1613 | 4.1613 | 5.4522 | 5.4522 | 5.5084 |
| (0.5, 0.333, −0.25) | 4.0340 | 4.2189 | 4.2189 | 5.4543 | 5.4544 | 5.5306 |
| (0.5, 0.333, 0.25) | 4.0430 | 4.2057 | 4.2057 | 5.4634 | 5.4634 | 5.5263 |
| (0.5, 0.333, 0) | 4.0335 | 4.1279 | 4.1279 | 5.4654 | 5.4654 | 5.5261 |
| (0.5, 0.5, 0.25) | 4.0456 | 4.2167 | 4.2167 | 5.4682 | 5.4682 | 5.5217 |
| (0.5, 0.5, 0) | 4.0576 | 4.1179 | 4.1179 | 5.4767 | 5.4768 | 5.5173 |

BoltzTraP2 returned 4.2938 eV for the valence band's top and 5.3889 eV for the conduction band's bottom. Their difference is a gap of 1.095 eV, against 0.396 eV in the run that relaxed the cell, which had rVV10 and other settings, and no Hubbard term. The gap is left as it is, with no hybrid's correction.

A series can swing between its points, so 28 further k-points beside the edges were calculated and kept out of the fit:

| k | V1 calculated | V1 fitted | C1 calculated | C1 fitted |
| --- | --- | --- | --- | --- |
| (−0.012, −0.007, 0.007) | 4.2933 | 4.2934 | 5.3893 | 5.3894 |
| (−0.009, 0.019, −0.039) | 4.2902 | 4.2899 | 5.3895 | 5.3895 |
| (0.032, −0.047, −0.024) | 4.2928 | 4.2934 | 5.3894 | 5.3895 |
| (0.059, 0.038, −0.102) | 4.2884 | 4.2906 | 5.3926 | 5.3926 |
| (−0.012, 0.159, 0.007) | 4.2907 | 4.2909 | 5.3888 | 5.3889 |
| (−0.009, 0.185, −0.039) | 4.2873 | 4.2869 | 5.3893 | 5.3893 |
| (0.032, 0.12, −0.024) | 4.2899 | 4.2899 | 5.3903 | 5.3901 |
| (0.059, 0.205, −0.102) | 4.2828 | 4.2841 | 5.3946 | 5.3944 |
| (−0.012, 0.159, 0.257) | 4.2239 | 4.2242 | 5.3981 | 5.3981 |
| (−0.009, 0.185, 0.211) | 4.2428 | 4.2441 | 5.3954 | 5.3956 |
| (0.032, 0.12, 0.226) | 4.2114 | 4.2084 | 5.3959 | 5.3958 |
| (0.059, 0.205, 0.148) | 4.2321 | 4.2269 | 5.3937 | 5.3937 |
| (−0.012, 0.326, 0.007) | 4.2844 | 4.2845 | 5.3900 | 5.3901 |
| (−0.009, 0.352, −0.039) | 4.2814 | 4.2812 | 5.3906 | 5.3907 |
| (0.032, 0.286, −0.024) | 4.2830 | 4.2831 | 5.3915 | 5.3914 |
| (0.059, 0.371, −0.102) | 4.2777 | 4.2790 | 5.3968 | 5.3968 |
| (−0.012, 0.493, 0.007) | 4.2805 | 4.2806 | 5.3917 | 5.3917 |
| (−0.009, −0.481, −0.039) | 4.2782 | 4.2782 | 5.3918 | 5.3919 |
| (0.032, 0.453, −0.024) | 4.2797 | 4.2801 | 5.3926 | 5.3927 |
| (0.059, −0.462, −0.102) | 4.2789 | 4.2809 | 5.3963 | 5.3964 |
| (0.155, −0.174, −0.243) | 4.2815 | 4.2818 | 5.4091 | 5.4091 |
| (0.158, −0.148, −0.289) | 4.2724 | 4.2720 | 5.4109 | 5.4108 |
| (0.199, −0.214, −0.274) | 4.2833 | 4.2832 | 5.4188 | 5.4187 |
| (0.226, −0.129, −0.352) | 4.2712 | 4.2726 | 5.4200 | 5.4200 |
| (0.488, 0.493, −0.493) | 4.2868 | 4.2869 | 5.4594 | 5.4594 |
| (0.491, −0.481, 0.461) | 4.2845 | 4.2846 | 5.4594 | 5.4594 |
| (−0.468, 0.453, 0.476) | 4.2869 | 4.2872 | 5.4590 | 5.4589 |
| (−0.441, −0.462, 0.398) | 4.2802 | 4.2818 | 5.4579 | 5.4579 |

Over all the bands, weighted by how near each level is to its edge, the root mean square miss is 0.8 meV. The series doesn't overshoot the calculated edges.

### Valleys and band edges

A valley is a minimum of a band's distance from the gap. Minima with a barrier of under 15 meV between them count as one valley, which is placed at a point of symmetry if it holds one, and its depth is that of its lowest point. These lie within 0.3 eV of their edge. Copies are those that symmetry makes, less any that are joined in that way, and more copies or bands hold more carriers at the same energy. Each band here holds one electron to a cell, since the two spins are counted apart.

| Carriers | k | Depth (eV) | Copies | Bands |
| --- | --- | --- | --- | --- |
| holes | (0, 0, 0) | 0.000 | 1 | 2 |
| holes | (0.5, 0.5, 0) | 0.223 | 1 | 2 |
| holes | (−0.183, 0.208, 0.111) | 0.295 | 2 | 2 |
| electrons | (0, 0, 0) | 0.000 | 1 | 2 |
| electrons | (0, 0, 0) | 0.095 | 1 | 2 |
| electrons | (0, 0, 0) | 0.157 | 1 | 2 |
| electrons | (0, 0.5, 0.5) | 0.228 | 1 | 2 |

The highest valence band is 0.18 eV wide among the calculated points, and the lowest conduction band 0.09 eV.

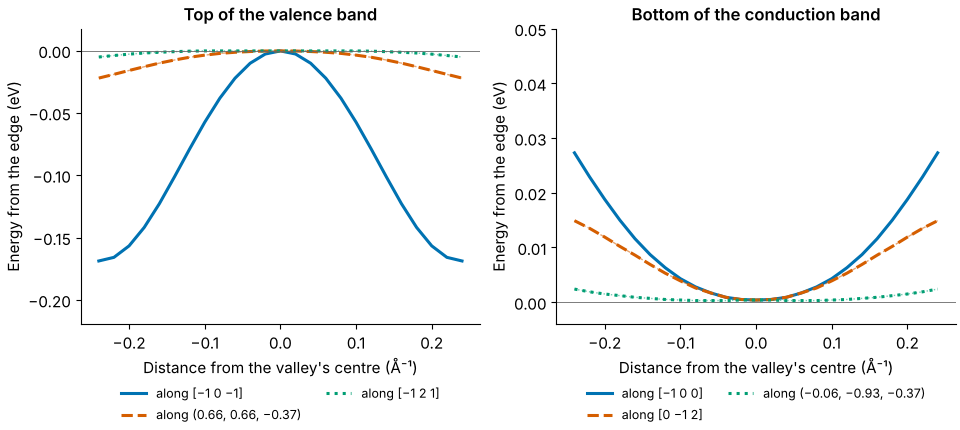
The interpolated bands of VBSO3 (S12) near each edge, in r²SCAN+U, along the three principal axes of that side's conductivity. Thick lines are the band at the edge, and thin ones any of the next three that come into view. The two panels have their own scales.

The band at the holes' edge, in eV from that edge, through k = (0, 0, 0):

| Distance (Å⁻¹) | Along [−1 0 −1] | Along (0.66, 0.66, −0.37) | Along [−1 2 1] |
| --- | --- | --- | --- |
| −0.24 | −0.1688 | −0.0221 | −0.0052 |
| −0.22 | −0.1659 | −0.0191 | −0.0040 |
| −0.20 | −0.1567 | −0.0160 | −0.0029 |
| −0.18 | −0.1419 | −0.0130 | −0.0020 |
| −0.16 | −0.1229 | −0.0101 | −0.0014 |
| −0.14 | −0.1013 | −0.0076 | −0.0009 |
| −0.12 | −0.0790 | −0.0054 | −0.0005 |
| −0.10 | −0.0575 | −0.0037 | −0.0003 |
| −0.08 | −0.0382 | −0.0023 | −0.0003 |
| −0.06 | −0.0222 | −0.0014 | −0.0003 |
| −0.04 | −0.0102 | −0.0008 | −0.0003 |
| −0.02 | −0.0028 | −0.0004 | −0.0003 |
| 0.00 | −0.0003 | −0.0003 | −0.0003 |
| 0.02 | −0.0028 | −0.0004 | −0.0003 |
| 0.04 | −0.0102 | −0.0008 | −0.0003 |
| 0.06 | −0.0222 | −0.0014 | −0.0003 |
| 0.08 | −0.0382 | −0.0023 | −0.0003 |
| 0.10 | −0.0575 | −0.0037 | −0.0003 |
| 0.12 | −0.0790 | −0.0054 | −0.0005 |
| 0.14 | −0.1013 | −0.0076 | −0.0009 |
| 0.16 | −0.1229 | −0.0101 | −0.0014 |
| 0.18 | −0.1419 | −0.0130 | −0.0020 |
| 0.20 | −0.1567 | −0.0160 | −0.0029 |
| 0.22 | −0.1659 | −0.0191 | −0.0040 |
| 0.24 | −0.1688 | −0.0221 | −0.0052 |

Its rise is its mean move away from the gap at ±0.04 Å⁻¹, and a parabola has m/mₑ = 3.81 eV Å² × k² over that rise. These masses are the fitted series' at this one point, and the next section's average over all the warm carriers. A rise that is smaller than the fit's miss of 0.8 meV gives only a rough one.

| Along | Rise (meV) | Mass (mₑ) |
| --- | --- | --- |
| [−1 0 −1] | 9.90 | 0.62 |
| (0.66, 0.66, −0.37) | 0.50 | 12 |
| [−1 2 1] | 0.00 | flat |

The band at the electrons' edge, in eV from that edge, through k = (0, 0, 0):

| Distance (Å⁻¹) | Along [−1 0 0] | Along [0 −1 2] | Along (−0.06, −0.93, −0.37) |
| --- | --- | --- | --- |
| −0.24 | 0.0273 | 0.0149 | 0.0024 |
| −0.22 | 0.0229 | 0.0135 | 0.0019 |
| −0.20 | 0.0188 | 0.0119 | 0.0015 |
| −0.18 | 0.0150 | 0.0102 | 0.0012 |
| −0.16 | 0.0116 | 0.0086 | 0.0009 |
| −0.14 | 0.0087 | 0.0069 | 0.0007 |
| −0.12 | 0.0063 | 0.0053 | 0.0005 |
| −0.10 | 0.0043 | 0.0039 | 0.0004 |
| −0.08 | 0.0028 | 0.0026 | 0.0003 |
| −0.06 | 0.0017 | 0.0017 | 0.0003 |
| −0.04 | 0.0009 | 0.0009 | 0.0003 |
| −0.02 | 0.0005 | 0.0005 | 0.0004 |
| 0.00 | 0.0004 | 0.0004 | 0.0004 |
| 0.02 | 0.0005 | 0.0005 | 0.0004 |
| 0.04 | 0.0009 | 0.0009 | 0.0003 |
| 0.06 | 0.0017 | 0.0017 | 0.0003 |
| 0.08 | 0.0028 | 0.0026 | 0.0003 |
| 0.10 | 0.0043 | 0.0039 | 0.0004 |
| 0.12 | 0.0063 | 0.0053 | 0.0005 |
| 0.14 | 0.0087 | 0.0069 | 0.0007 |
| 0.16 | 0.0116 | 0.0086 | 0.0009 |
| 0.18 | 0.0150 | 0.0102 | 0.0012 |
| 0.20 | 0.0188 | 0.0119 | 0.0015 |
| 0.22 | 0.0229 | 0.0135 | 0.0019 |
| 0.24 | 0.0273 | 0.0149 | 0.0024 |

Its rises and masses are found in the same way. A rise that is smaller than the fit's miss gives only a rough mass.

| Along | Rise (meV) | Mass (mₑ) |
| --- | --- | --- |
| [−1 0 0] | 0.50 | 12 |
| [0 −1 2] | 0.50 | 12 |
| (−0.06, −0.93, −0.37) | −0.10 | flat |

### Effective masses

The mass that counts for conduction averages over every valley and band that the carriers occupy. With one time τ between collisions, σ = ne²τ/m, so the calculated σ/τ and n give the tensor 1/m without any knowledge of τ.

For holes at 300 K, BoltzTraP2 returned these densities and conductivities, with σ/τ in 10¹⁶ S/(m s):

| Fermi level into the band (eV) | Holes per cm³ | xx | xy | xz | yy | yz | zz |
| --- | --- | --- | --- | --- | --- | --- | --- |
| −0.280 | 1.05×10¹⁶ | 0.0100 | −0.0017 | 0.0134 | 0.0010 | −0.0028 | 0.0197 |
| −0.260 | 2.28×10¹⁶ | 0.0217 | −0.0038 | 0.0290 | 0.0022 | −0.0061 | 0.0428 |
| −0.240 | 4.93×10¹⁶ | 0.0471 | −0.0081 | 0.0628 | 0.0047 | −0.0132 | 0.0927 |
| −0.220 | 1.07×10¹⁷ | 0.1022 | −0.0176 | 0.1361 | 0.0101 | −0.0286 | 0.2010 |
| −0.200 | 2.32×10¹⁷ | 0.2214 | −0.0382 | 0.2950 | 0.0220 | −0.0620 | 0.4356 |
| −0.180 | 5.02×10¹⁷ | 0.4798 | −0.0829 | 0.6394 | 0.0476 | −0.1344 | 0.9439 |
| −0.160 | 1.09×10¹⁸ | 1.0395 | −0.1795 | 1.3852 | 0.1030 | −0.2912 | 2.0450 |
| −0.140 | 2.36×10¹⁸ | 2.2504 | −0.3888 | 2.9989 | 0.2230 | −0.6304 | 4.4275 |
| −0.120 | 5.10×10¹⁸ | 4.8646 | −0.8408 | 6.4834 | 0.4819 | −1.3630 | 9.5723 |
| −0.100 | 1.10×10¹⁹ | 10.4826 | −1.8137 | 13.9743 | 1.0373 | −2.9382 | 20.6340 |
| −0.080 | 2.36×10¹⁹ | 22.4367 | −3.8905 | 29.9267 | 2.2153 | −6.2939 | 44.1960 |
| −0.060 | 5.00×10¹⁹ | 47.3517 | −8.2482 | 63.2303 | 4.6538 | −13.3051 | 93.4122 |

Between those rows, the 1.0×10¹⁷ holes per cm³ of a net doping of 10¹⁷ have this σ/τ, in the same unit:

```
    0.0955    -0.0165     0.1273
   -0.0165     0.0095    -0.0268
    0.1273    -0.0268     0.1879
```

Dividing by ne²/mₑ = 0.2818, also in that unit, gives 1/m in 1/mₑ:

```
    0.339    -0.059     0.452
   -0.059     0.034    -0.095
    0.452    -0.095     0.667
```

Its principal masses are 1.0 along [1 0 1], over 30 along (0.66, 0.66, −0.37) and over 30 along [−1 2 1]. The conductivity mass of grains side by side is their harmonic mean, 2.89 mₑ. The Fermi level lies 0.222 eV from the edge, inside the gap, where one parabolic band of free electrons would hold 4.73×10¹⁵ per cm³. The density-of-states mass is therefore (1.00×10¹⁷/4.73×10¹⁵)^(2/3) = 7.65 mₑ.

With four different tenths of the k-points left out of the fit, though never the two at the edges, the conductivity mass is 2.891, 2.887, 2.878 and 2.892. Its largest change, 0.0075 mₑ, is taken as the error from the sampling.

For electrons at 300 K, BoltzTraP2 returned these densities and conductivities, with σ/τ in 10¹⁶ S/(m s):

| Fermi level into the band (eV) | Electrons per cm³ | xx | xy | xz | yy | yz | zz |
| --- | --- | --- | --- | --- | --- | --- | --- |
| −0.295 | 1.39×10¹⁶ | 0.0030 | 0.0000 | −0.0003 | 0.0004 | 0.0000 | 0.0005 |
| −0.275 | 3.00×10¹⁶ | 0.0064 | −0.0001 | −0.0006 | 0.0008 | −0.0001 | 0.0011 |
| −0.255 | 6.51×10¹⁶ | 0.0140 | −0.0002 | −0.0014 | 0.0017 | −0.0002 | 0.0023 |
| −0.235 | 1.41×10¹⁷ | 0.0302 | −0.0005 | −0.0030 | 0.0037 | −0.0005 | 0.0051 |
| −0.215 | 3.06×10¹⁷ | 0.0656 | −0.0010 | −0.0065 | 0.0080 | −0.0010 | 0.0110 |
| −0.195 | 6.63×10¹⁷ | 0.1421 | −0.0022 | −0.0142 | 0.0173 | −0.0021 | 0.0238 |
| −0.175 | 1.44×10¹⁸ | 0.3078 | −0.0047 | −0.0307 | 0.0375 | −0.0046 | 0.0517 |
| −0.155 | 3.11×10¹⁸ | 0.6666 | −0.0102 | −0.0664 | 0.0813 | −0.0100 | 0.1118 |
| −0.135 | 6.74×10¹⁸ | 1.4418 | −0.0221 | −0.1435 | 0.1759 | −0.0215 | 0.2416 |
| −0.115 | 1.46×10¹⁹ | 3.1109 | −0.0478 | −0.3092 | 0.3800 | −0.0462 | 0.5203 |
| −0.095 | 3.13×10¹⁹ | 6.6767 | −0.1031 | −0.6617 | 0.8181 | −0.0983 | 1.1120 |
| −0.075 | 6.70×10¹⁹ | 14.1685 | −0.2210 | −1.3953 | 1.7478 | −0.2046 | 2.3389 |

Between those rows, the 1.0×10¹⁷ electrons per cm³ of a net doping of 10¹⁷ have this σ/τ, in the same unit:

```
    0.021427    -0.000328    -0.002135
   -0.000328     0.002610    -0.000321
   -0.002135    -0.000321     0.003597
```

Dividing by ne²/mₑ = 0.2818, also in that unit, gives 1/m in 1/mₑ:

```
    0.07604    -0.00116    -0.00758
   -0.00116     0.00926    -0.00114
   -0.00758    -0.00114     0.01276
```

Its principal masses are 13 along [1 0 0], over 30 along [0 −1 2] and over 30 along (0.06, 0.93, 0.37). The conductivity mass of grains side by side is their harmonic mean, 30.6 mₑ, which says only that the band is flat and its carriers are localised. The Fermi level lies 0.244 eV from the edge, inside the gap, where one parabolic band of free electrons would hold 2.00×10¹⁵ per cm³. The density-of-states mass is therefore (1.00×10¹⁷/2.00×10¹⁵)^(2/3) = 13.6 mₑ.

With four different tenths of the k-points left out of the fit, though never the two at the edges, the conductivity mass is 30.63, 30.66, 30.75 and 30.67. Its largest change, 0.16 mₑ, is taken as the error from the sampling. BoltzTraP2's four fits and sums, for both carriers, took 15 s on 4 CPUs (AMD EPYC).

Hotter carriers reach further from the edge, where a band is no longer a parabola and other valleys begin:

| Carriers | T (K) | Lightest | Middle | Heaviest | Conductivity mass | Density-of-states mass |
| --- | --- | --- | --- | --- | --- | --- |
| holes | 300 | 1.00 | over 30 | over 30 | 2.89 | 7.65 |
| holes | 600 | 1.42 | over 30 | over 30 | 4.10 | 6.06 |
| holes | 900 | 2.09 | over 30 | over 30 | 5.96 | 5.31 |
| electrons | 300 | 13.0 | over 30 | over 30 | over 30 | 13.6 |
| electrons | 600 | 24.3 | over 30 | over 30 | over 30 | 10.3 |
| electrons | 900 | over 30 | over 30 | over 30 | over 30 | 8.82 |

### The undoped crystal

A band holds carriers as N = 2(m kT/2πħ²)^(3/2) levels at its edge would, with m the density-of-states mass above. Heat then excites nᵢ = √(N_c N_v) exp(−E_g/2kT) of each kind. The gap is 1.095 eV, as these bands have it, and is kept at its value for atoms at rest.

| T (K) | N_c (per cm³) | N_v (per cm³) | E_g/2kT | nᵢ (per cm³) | Fermi level above the valence top (eV) |
| --- | --- | --- | --- | --- | --- |
| 300 | 1.26×10²¹ | 5.31×10²⁰ | 21.18 | 5.17×10¹¹ | 0.536 |
| 600 | 2.35×10²¹ | 1.06×10²¹ | 10.59 | 3.97×10¹⁶ | 0.527 |
| 900 | 3.42×10²¹ | 1.60×10²¹ | 7.06 | 2.01×10¹⁸ | 0.518 |

### Limits

A mass's error bar is its largest change when a tenth of the k-points is left out of the fit. That covers the sampling alone, and not the functional or the model. Along (0.66, 0.66, −0.37) and [−1 2 1] the holes' mass is over 3, so their motion that way would be by hopping, and band transport's values along it aren't to be believed. Any open shell's filling is the one in which the run settled, and wasn't compared with others. No Boltzmann mobility is given. Moments that heat has disordered would scatter the carriers and change their bands, which this calculation leaves out. Whether the crystal can be doped is a question for its defects.

Further known sources of error: the electrons' incomplete convergence.

## Thermoelectric transport in VBSO3 (S12)

The bands are VASP's, in r²SCAN, with a Hubbard U where the polymorph has one.

The values are those of state S12, which stands for the polymorph. The bands, and any rates of scattering, are those of the calculation of the carriers.

### From the bands alone

The Seebeck coefficient S is the mean entropy that a carrier takes with it, over its charge. It depends on how the time between collisions changes with energy, and not on its size, so with few carriers, all of one kind, the bands nearly settle it. Rigid bands are filled to each doping. Two simple models show how much it hangs on the scattering: one time for all carriers, and a rate in proportion to the density of states, as sound waves give. σ/τ is the conductivity for each second of that one time. A mean S is tr(σS)/tr σ, in which each direction counts by its conductivity, so off-diagonal terms can put it outside the three entries shown. The second model's rate can turn the sign of S, which is that model's doing and no prediction. Where heat excites about as many carriers as the doping gives, electrons and holes cancel in S, which then hangs on the gap and on the ratio of their times.

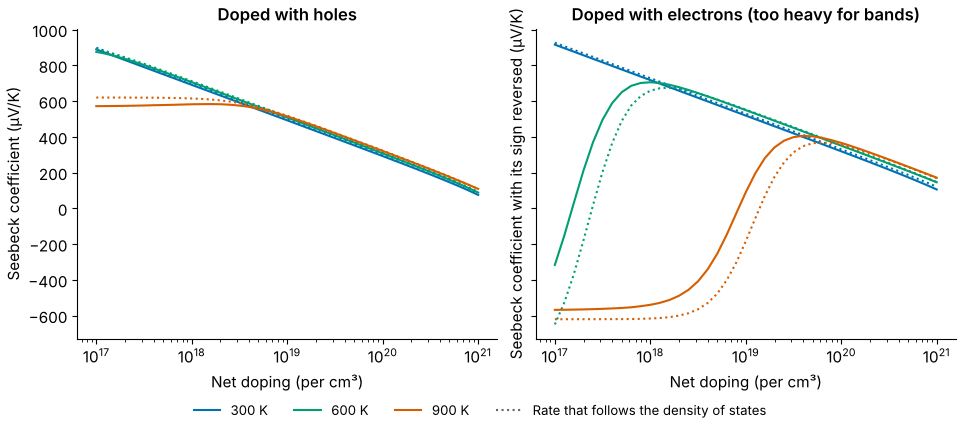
The Seebeck coefficient of VBSO3 (S12) from its bands alone, for grains side by side. Solid lines give every carrier the same time between collisions, and dotted ones a rate of scattering in proportion to the density of states. Where the carriers are too heavy for bands, the values are only formal.

With holes, BoltzTraP2's sums give the following, with S in μV/K:

| T (K) | Net doping per cm³ | Fermi level into the band (eV) | S xx | S yy | S zz | Mean S | Mean S in the second model | σ/τ (S/(m s)) |
| --- | --- | --- | --- | --- | --- | --- | --- | --- |
| 300 | 10¹⁷ | −0.222 | +859 | +866 | +907 | +889 | +899 | 9.77×10¹⁴ |
| 300 | 3×10¹⁷ | −0.193 | +765 | +771 | +812 | +795 | +804 | 2.93×10¹⁵ |
| 300 | 10¹⁸ | −0.162 | +661 | +667 | +708 | +691 | +700 | 9.76×10¹⁵ |
| 300 | 3×10¹⁸ | −0.134 | +566 | +573 | +613 | +596 | +606 | 2.93×10¹⁶ |
| 300 | 10¹⁹ | −0.102 | +463 | +469 | +510 | +492 | +502 | 9.75×10¹⁶ |
| 300 | 3×10¹⁹ | −0.074 | +368 | +374 | +415 | +397 | +407 | 2.92×10¹⁷ |
| 300 | 10²⁰ | −0.041 | +264 | +270 | +310 | +292 | +303 | 9.63×10¹⁷ |
| 300 | 3×10²⁰ | −0.008 | +169 | +175 | +211 | +194 | +206 | 2.80×10¹⁸ |
| 300 | 10²¹ | +0.043 | +64 | +79 | +92 | +75 | +86 | 8.08×10¹⁸ |
| 600 | 10¹⁷ | −0.472 | +532 | +801 | +859 | +875 | +891 | 7.89×10¹⁴ |
| 600 | 3×10¹⁷ | −0.421 | +754 | +818 | +815 | +806 | +813 | 2.10×10¹⁵ |
| 600 | 10¹⁸ | −0.360 | +708 | +731 | +720 | +706 | +712 | 6.88×10¹⁵ |
| 600 | 3×10¹⁸ | −0.303 | +619 | +638 | +626 | +611 | +617 | 2.06×10¹⁶ |
| 600 | 10¹⁹ | −0.241 | +516 | +535 | +522 | +508 | +513 | 6.86×10¹⁶ |
| 600 | 3×10¹⁹ | −0.184 | +421 | +440 | +427 | +412 | +418 | 2.05×10¹⁷ |
| 600 | 10²⁰ | −0.120 | +317 | +337 | +322 | +307 | +313 | 6.73×10¹⁷ |
| 600 | 3×10²⁰ | −0.058 | +221 | +243 | +224 | +208 | +214 | 1.93×10¹⁸ |
| 600 | 10²¹ | +0.025 | +115 | +147 | +105 | +88 | +92 | 5.31×10¹⁸ |
| 900 | 10¹⁷ | −0.516 | −72 | +290 | +568 | +572 | +620 | 1.04×10¹⁶ |
| 900 | 3×10¹⁷ | −0.512 | −46 | +316 | +569 | +575 | +619 | 1.08×10¹⁶ |
| 900 | 10¹⁸ | −0.499 | +48 | +394 | +570 | +582 | +615 | 1.27×10¹⁶ |
| 900 | 3×10¹⁸ | −0.464 | +272 | +521 | +568 | +576 | +591 | 1.93×10¹⁶ |
| 900 | 10¹⁹ | −0.390 | +484 | +562 | +523 | +514 | +518 | 4.92×10¹⁶ |
| 900 | 3×10¹⁹ | −0.307 | +455 | +492 | +439 | +425 | +427 | 1.42×10¹⁷ |
| 900 | 10²⁰ | −0.212 | +360 | +392 | +336 | +321 | +323 | 4.62×10¹⁷ |
| 900 | 3×10²⁰ | −0.122 | +267 | +300 | +238 | +223 | +225 | 1.32×10¹⁸ |
| 900 | 10²¹ | −0.011 | +167 | +206 | +124 | +109 | +108 | 3.61×10¹⁸ |

With four different tenths of the k-points left out of the fit, the mean S at 300 K and 10¹⁹ holes per cm³ is +491.7, +492.2, +492.0 and +492.1.

With electrons, which are too heavy for band transport, so that these are formal values, BoltzTraP2's sums give the following, with S in μV/K:

| T (K) | Net doping per cm³ | Fermi level into the band (eV) | S xx | S yy | S zz | Mean S | Mean S in the second model | σ/τ (S/(m s)) |
| --- | --- | --- | --- | --- | --- | --- | --- | --- |
| 300 | 10¹⁷ | −0.244 | −917 | −959 | −887 | −916 | −926 | 9.21×10¹³ |
| 300 | 3×10¹⁷ | −0.216 | −822 | −864 | −793 | −821 | −832 | 2.76×10¹⁴ |
| 300 | 10¹⁸ | −0.184 | −718 | −760 | −689 | −717 | −728 | 9.21×10¹⁴ |
| 300 | 3×10¹⁸ | −0.156 | −624 | −665 | −594 | −623 | −633 | 2.76×10¹⁵ |
| 300 | 10¹⁹ | −0.125 | −520 | −562 | −490 | −519 | −530 | 9.19×10¹⁵ |
| 300 | 3×10¹⁹ | −0.096 | −425 | −467 | −395 | −424 | −435 | 2.75×10¹⁶ |
| 300 | 10²⁰ | −0.064 | −320 | −362 | −291 | −319 | −330 | 9.02×10¹⁶ |
| 300 | 3×10²⁰ | −0.034 | −221 | −263 | −195 | −221 | −234 | 2.59×10¹⁷ |
| 300 | 10²¹ | +0.006 | −103 | −145 | −87 | −105 | −121 | 7.29×10¹⁷ |
| 600 | 10¹⁷ | −0.514 | −635 | −559 | +729 | +317 | +650 | 1.53×10¹⁴ |
| 600 | 3×10¹⁷ | −0.463 | −698 | −814 | +270 | −472 | −165 | 1.90×10¹⁴ |
| 600 | 10¹⁸ | −0.401 | −714 | −777 | −500 | −705 | −658 | 5.17×10¹⁴ |
| 600 | 3×10¹⁸ | −0.345 | −646 | −690 | −615 | −649 | −646 | 1.52×10¹⁵ |
| 600 | 10¹⁹ | −0.282 | −545 | −587 | −538 | −549 | −552 | 5.04×10¹⁵ |
| 600 | 3×10¹⁹ | −0.225 | −451 | −492 | −446 | −455 | −458 | 1.51×10¹⁶ |
| 600 | 10²⁰ | −0.162 | −346 | −388 | −342 | −351 | −354 | 4.95×10¹⁶ |
| 600 | 3×10²⁰ | −0.103 | −250 | −292 | −247 | −254 | −258 | 1.43×10¹⁷ |
| 600 | 10²¹ | −0.032 | −140 | −185 | −142 | −146 | −147 | 4.13×10¹⁷ |
| 900 | 10¹⁷ | −0.575 | −96 | +265 | +568 | +568 | +621 | 9.93×10¹⁵ |
| 900 | 3×10¹⁷ | −0.571 | −122 | +235 | +567 | +563 | +620 | 9.52×10¹⁵ |
| 900 | 10¹⁸ | −0.558 | −201 | +132 | +565 | +540 | +617 | 8.26×10¹⁵ |
| 900 | 3×10¹⁸ | −0.523 | −341 | −148 | +553 | +421 | +571 | 6.07×10¹⁵ |
| 900 | 10¹⁹ | −0.449 | −424 | −484 | +409 | −90 | +184 | 5.25×10¹⁵ |
| 900 | 3×10¹⁹ | −0.367 | −425 | −495 | −87 | −395 | −303 | 1.05×10¹⁶ |
| 900 | 10²⁰ | −0.273 | −363 | −406 | −320 | −366 | −355 | 3.26×10¹⁶ |
| 900 | 3×10²⁰ | −0.185 | −272 | −312 | −268 | −277 | −275 | 9.42×10¹⁶ |
| 900 | 10²¹ | −0.083 | −165 | −206 | −167 | −171 | −168 | 2.80×10¹⁷ |

With four different tenths of the k-points left out of the fit, the mean S at 300 K and 10¹⁹ electrons per cm³ is −518.6, −518.8, −518.6 and −518.8.

### Limits

The error bar on a Seebeck coefficient from the bands alone is its largest change when a tenth of the k-points is left out of the fit. That covers the sampling alone, and not the functional or the model. Along (0.66, 0.66, −0.37) and [−1 2 1] the holes' mass is over 3, so their motion that way would be by hopping, and band transport's values along it aren't to be believed. U − J is 1.9 eV on V d, as fixed by matching HSE06's moment in this compound. The moments were started opposed, as in the lowest of the calculated orders, and the cell ended with 0.0 μB. That state is kept at every temperature. Any open shell's filling is the one in which the run settled, and wasn't compared with others. No power factor is given. Moments that heat has disordered would scatter the carriers and change their bands, which this calculation leaves out. The electrons are so heavy that they may hop, and the Seebeck coefficient of a band then doesn't apply. The bands are taken as rigid, and as they are at 0 K. Whether the crystal can be doped so far, or survives these temperatures, isn't decided here.
